# Simulated properties of Sr2CdSi6Pb3O18, polymorph F1 (part 1 of 5)

The nominal charges in Sr2CdSi6Pb3O18 are Sr +2, Cd +2, Si +4, Pb +2 and O -2. A structure search gave the polymorphs and their orderings their names. “The learned potential” is the interatomic potential of that search. PET-MAD and PET-OMat are open learned potentials, and are named wherever they're used. These logs supplement a report on the compound, whose other calculations supply the inputs that aren't derived here.

F1-1, one ordering of polymorph F1, as relaxed in r²SCAN+rVV10 with no U, in fractional coordinates:
P-1; a 8.446, b 9.655, c 10.902, α 108.1, β 90.2, γ 100.1
Sr 2i 0.005 0.003 0.752
Sr 2i 0.678 0.658 0.243
Cd 2i 0.174 0.664 0.737
Si 2i 0.523 0.707 0.952
Si 2i 0.868 0.711 0.957
Si 2i 0.749 0.987 0.982
Si 2i 0.977 0.302 0.534
Si 2i 0.636 0.290 0.523
Si 2i 0.243 0.980 0.483
Pb 2i 0.312 0.343 0.409
Pb 2i 0.186 0.653 0.068
Pb 2i 0.526 0.000 0.248
O 2i 0.181 0.618 0.421
O 2i 0.355 0.615 0.874
O 2i 0.777 0.098 0.898
O 2i 0.004 0.624 0.883
O 2i 0.007 0.738 0.620
O 2i 0.501 0.381 0.590
O 2i 0.068 0.858 0.433
O 2i 0.881 0.874 0.933
O 2i 0.238 0.939 0.864
O 2i 0.616 0.263 0.369
O 2i 0.498 0.271 0.897
O 2i 0.891 0.731 0.108
O 2i 0.622 0.131 0.554
O 2i 0.680 0.625 0.902
O 2i 0.857 0.597 0.391
O 2i 0.258 0.088 0.395
O 2i 0.573 0.872 0.931
O 2i 0.745 0.939 0.364
Sr has 6 or 8 O at 2.44–2.86 Å; Cd has 6 O at 2.22–2.55 Å; Si has 4 O at 1.60–1.68 Å; Pb has 5 to 7 O at 2.28–2.88 Å.
By those neighbours, the Sr polyhedra share edges with one another and form isolated groups; no two Cd share an anion; the Si polyhedra share corners with one another and form isolated groups; the Pb polyhedra share edges with one another and form isolated groups. All the bonds between cations and anions together form a three-dimensional network.

A calculation below may use another cell or other axes, or relax the structure again.

## Charges and bonding of Sr2CdSi6Pb3O18 in polymorph F1

Values are weighted means over 2 orderings of this polymorph, ordering F1-1 (P-1) (58%) and ordering F1-7 (P1) (31%), which together stand for 89% of its weight at 300 K. Each one's share includes the orderings that it stands for, which have no DFT of their own.

Bader's analysis divides space at the surfaces across which the electron density has no gradient, so that each nucleus has a basin. The basins were found in the density of all electrons, rebuilt from the projector-augmented waves, with the weights of Yu and Trinkle in critic2. The smooth valence density was then added up in them, since a grid can't resolve the cusps at the nuclei.

### Ordering F1-1 (P-1)

The cell has 60 atoms, and these vectors in Å, which fix the axes x, y and z and all fractional coordinates: a₁ = (8.4459, 0.0128, 0.0048); a₂ = (-1.7153, 9.5012, -0.0033); a₃ = (-0.0443, -3.4420, 10.3441). The density is that of r²SCAN+rVV10 in VASP at 600 eV, on a 2×2×2 mesh of k-points, and is tabulated on a grid of 128×144×160 points.

```
       N       E                     dE             d eps       ncg     rms          rms(c)
DAV:   1    -0.925222356094E+03   -0.92522E+03   -0.11818E+01  6040   0.171E+01    0.201E+01
DAV:   2    -0.925189988856E+03    0.32367E-01   -0.75390E-01  7448   0.387E+00    0.127E+01
DAV:   3    -0.925190111928E+03   -0.12307E-03   -0.44286E-01  7312   0.236E+00    0.263E+00
DAV:   4    -0.925164013482E+03    0.26098E-01   -0.14470E-01  7776   0.172E+00    0.126E+00
DAV:   5    -0.925164665244E+03   -0.65176E-03   -0.10215E-02  7168   0.389E-01    0.203E-01
DAV:   6    -0.925164539033E+03    0.12621E-03   -0.85087E-04  7912   0.144E-01    0.140E-01
DAV:   7    -0.925164583623E+03   -0.44590E-04   -0.47714E-04  7488   0.872E-02    0.790E-02
DAV:   8    -0.925164553587E+03    0.30036E-04   -0.63406E-05  4144   0.618E-02    0.642E-02
DAV:   9    -0.925164569047E+03   -0.15460E-04   -0.22156E-04  6072   0.412E-02    0.175E-02
DAV:  10    -0.925164563968E+03    0.50795E-05   -0.12616E-05  3056   0.322E-02
   1 F= -.92516456E+03 E0= -.92516456E+03  d E =-.168731E-81
```

This is critic2's table, with the atoms in order of atomic number. Volumes are in bohr³, each of 0.14818 Å³. The last column has the valence electrons in each basin, and the columns cp, ncp and mult, which label the sites, aren't used. Nor are Pop and Lap, the sums of the whole density and its Laplacian, which the cusps spoil.

```
* Integrated atomic properties
# Integrable properties 1 to 4
# Id   cp   ncp   Name  Z   mult     Volume            Pop             Lap          electrons
  1    1    1      O    8   --   1.12718459E+02  9.66815951E+00  1.37529450E+00  7.64750076E+00
  2    2    1      O    8   --   1.12718459E+02  9.66815951E+00  1.37529455E+00  7.64750076E+00
  3    3    2      O    8   --   1.06375062E+02  9.49811068E+00 -5.61738826E-01  7.51620546E+00
  4    4    3      O    8   --   1.00815975E+02  9.50863681E+00  1.48703575E+01  7.52690838E+00
  5    5    4      O    8   --   1.08609387E+02  9.48493542E+00 -4.09068669E-01  7.48720588E+00
  6    6    2      O    8   --   1.06375062E+02  9.49811068E+00 -5.61738828E-01  7.51620546E+00
  7    7    5      O    8   --   1.00879147E+02  9.58263302E+00 -3.12140228E-01  7.52518012E+00
  8    8    6      O    8   --   1.11168822E+02  9.53523798E+00  6.98996311E-02  7.52629915E+00
  9    9    7      O    8   --   1.06841342E+02  9.64980267E+00 -4.69745823E-01  7.65578575E+00
  10   10   7      O    8   --   1.06841342E+02  9.64980267E+00 -4.69745824E-01  7.65578575E+00
  11   11   8      O    8   --   9.92826743E+01  9.68114847E+00 -1.73653126E+00  7.65759734E+00
  12   12   9      O    8   --   1.00076889E+02  9.52760683E+00  3.65531588E-01  7.52954030E+00
  13   13   10     O    8   --   9.95535685E+01  9.60910684E+00  3.82349892E-01  7.49679199E+00
  14   14   11     O    8   --   1.08537086E+02  9.53599011E+00 -4.07889891E+00  7.55119346E+00
  15   15   12     O    8   --   1.10206573E+02  9.61229247E+00 -1.01022650E+01  7.57717561E+00
  16   16   3      O    8   --   1.00815975E+02  9.50863681E+00  1.48703575E+01  7.52690838E+00
  17   17   9      O    8   --   1.00076889E+02  9.52760683E+00  3.65531588E-01  7.52954030E+00
  18   18   13     O    8   --   1.03746923E+02  9.65172840E+00  1.79368766E-01  7.65386046E+00
  19   19   14     O    8   --   1.15697187E+02  9.71498603E+00 -3.33902838E+01  7.65490884E+00
  20   20   14     O    8   --   1.15697187E+02  9.71498603E+00 -3.33902838E+01  7.65490884E+00
  21   21   15     O    8   --   1.08900716E+02  9.51994069E+00 -2.80159277E+00  7.52106771E+00
  22   22   16     O    8   --   1.04950586E+02  9.54489793E+00 -2.92265657E+00  7.54452837E+00
  23   23   6      O    8   --   1.11168822E+02  9.53523798E+00  6.98996311E-02  7.52629915E+00
  24   24   15     O    8   --   1.08900716E+02  9.51994069E+00 -2.80159277E+00  7.52106771E+00
  25   25   11     O    8   --   1.08537086E+02  9.53599011E+00 -4.07889891E+00  7.55119346E+00
  26   26   4      O    8   --   1.08609387E+02  9.48493542E+00 -4.09068666E-01  7.48720588E+00
  27   27   17     O    8   --   9.85805595E+01  9.64160088E+00  6.56768493E-01  7.64567394E+00
  28   28   17     O    8   --   9.85805595E+01  9.64160088E+00  6.56768492E-01  7.64567394E+00
  29   29   13     O    8   --   1.03746923E+02  9.65172840E+00  1.79368766E-01  7.65386046E+00
  30   30   18     O    8   --   1.03505329E+02  9.58011647E+00  1.48985381E+00  7.55772197E+00
  31   31   12     O    8   --   1.10206573E+02  9.61229247E+00 -1.01022650E+01  7.57717561E+00
  32   32   5      O    8   --   1.00879147E+02  9.58263302E+00 -3.12140228E-01  7.52518012E+00
  33   33   10     O    8   --   9.95535685E+01  9.60910684E+00  3.82349891E-01  7.49679199E+00
  34   34   16     O    8   --   1.04950586E+02  9.54489793E+00 -2.92265657E+00  7.54452837E+00
  35   35   18     O    8   --   1.03505329E+02  9.58011647E+00  1.48985381E+00  7.55772197E+00
  36   36   8      O    8   --   9.92826743E+01  9.68114847E+00 -1.73653126E+00  7.65759734E+00
  37   37   19     Si   14  --   2.05156705E+01  1.06959411E+01 -1.34847556E+00  7.95878843E-01
  38   38   20     Si   14  --   2.03891223E+01  1.08612007E+01 -1.37972455E+00  8.01564016E-01
  39   39   21     Si   14  --   2.01967896E+01  1.11409037E+01 -2.16798569E+00  7.93776119E-01
  40   40   21     Si   14  --   2.01967896E+01  1.11409037E+01 -2.16798569E+00  7.93776119E-01
  41   41   22     Si   14  --   2.05369517E+01  1.05708490E+01  5.40478810E-01  7.94979921E-01
  42   42   23     Si   14  --   2.02850044E+01  1.05838658E+01 -1.11874643E+00  7.99439255E-01
  43   43   22     Si   14  --   2.05369517E+01  1.05708490E+01  5.40478810E-01  7.94979921E-01
  44   44   23     Si   14  --   2.02850044E+01  1.05838658E+01 -1.11874643E+00  7.99439255E-01
  45   45   24     Si   14  --   2.04644448E+01  1.14054798E+01  1.27243285E+00  7.95930722E-01
  46   46   24     Si   14  --   2.04644448E+01  1.14054798E+01  1.27243285E+00  7.95930722E-01
  47   47   19     Si   14  --   2.05156705E+01  1.06959411E+01 -1.34847556E+00  7.95878843E-01
  48   48   20     Si   14  --   2.03891223E+01  1.08612007E+01 -1.37972455E+00  8.01564016E-01
  49   49   25     Sr   38  --   1.09470254E+02  3.48305829E+01  8.23428545E-02  8.33594935E+00
  50   50   25     Sr   38  --   1.09470254E+02  3.48305829E+01  8.23428544E-02  8.33594935E+00
  51   51   26     Sr   38  --   1.14421616E+02  3.84867690E+01 -1.88202410E-01  8.33587188E+00
  52   52   26     Sr   38  --   1.14421616E+02  3.84867690E+01 -1.88202410E-01  8.33587188E+00
  53   53   27     Cd   48  --   1.00052254E+02  4.49988717E+01  5.46669381E-01  1.06122479E+01
  54   54   27     Cd   48  --   1.00052254E+02  4.49988717E+01  5.46669378E-01  1.06122479E+01
  55   55   28     Pb   82  --   1.55052504E+02  7.57638277E+01  1.66612817E-01  1.45545819E+01
  56   56   29     Pb   82  --   1.63110002E+02  1.11371892E+02  4.12150332E+01  1.45770812E+01
  57   57   29     Pb   82  --   1.63110002E+02  1.11371892E+02  4.12150332E+01  1.45770812E+01
  58   58   28     Pb   82  --   1.55052504E+02  7.57638277E+01  1.66612818E-01  1.45545819E+01
  59   59   30     Pb   82  --   1.36415723E+02  7.59669172E+01 -2.24937702E-01  1.45275510E+01
  60   60   30     Pb   82  --   1.36415723E+02  7.59669172E+01 -2.24937702E-01  1.45275510E+01
------------------------------------------------------------------------------------------------
  Sum                            5.60271324E+03  1.23844806E+03  2.94596292E-11  4.23999995E+02
```

critic2 took 13.0 s, reading the grids included, with 16 threads (AMD EPYC).

The basins hold 424.000 of the cell's 424 valence electrons, and fill 830.24 of its 830.24 Å³. An atom's charge is the valence count that the calculation gives it, less the electrons N in its basin. Its radius is that of a sphere of the basin's volume.

| Site | Atoms | Fractional position | Valence | N | Charge (e) | Volume (Å³) | Radius (Å) |
| --- | --- | --- | --- | --- | --- | --- | --- |
| Sr1 | 2 | 0.005 0.003 0.752 | 10 | 8.336 | +1.664 | 16.22 | 1.57 |
| Sr2 | 2 | 0.678 0.658 0.243 | 10 | 8.336 | +1.664 | 16.96 | 1.59 |
| Cd | 2 | 0.174 0.664 0.737 | 12 | 10.612 | +1.388 | 14.83 | 1.52 |
| Si1 | 2 | 0.523 0.707 0.952 | 4 | 0.796 | +3.204 | 3.04 | 0.90 |
| Si2 | 2 | 0.868 0.711 0.957 | 4 | 0.802 | +3.198 | 3.02 | 0.90 |
| Si3 | 2 | 0.749 0.987 0.982 | 4 | 0.794 | +3.206 | 2.99 | 0.89 |
| Si4 | 2 | 0.977 0.302 0.534 | 4 | 0.795 | +3.205 | 3.04 | 0.90 |
| Si5 | 2 | 0.636 0.290 0.523 | 4 | 0.799 | +3.201 | 3.01 | 0.90 |
| Si6 | 2 | 0.243 0.980 0.483 | 4 | 0.796 | +3.204 | 3.03 | 0.90 |
| Pb1 | 2 | 0.312 0.343 0.409 | 16 | 14.555 | +1.445 | 22.98 | 1.76 |
| Pb2 | 2 | 0.186 0.653 0.068 | 16 | 14.577 | +1.423 | 24.17 | 1.79 |
| Pb3 | 2 | 0.526 0.000 0.248 | 16 | 14.528 | +1.472 | 20.21 | 1.69 |
| O1 | 2 | 0.181 0.618 0.421 | 6 | 7.647 | -1.647 | 16.70 | 1.59 |
| O2 | 2 | 0.355 0.615 0.874 | 6 | 7.516 | -1.516 | 15.76 | 1.56 |
| O3 | 2 | 0.776 0.098 0.898 | 6 | 7.527 | -1.527 | 14.94 | 1.53 |
| O4 | 2 | 0.004 0.624 0.883 | 6 | 7.487 | -1.487 | 16.09 | 1.57 |
| O5 | 2 | 0.007 0.738 0.620 | 6 | 7.525 | -1.525 | 14.95 | 1.53 |
| O6 | 2 | 0.501 0.381 0.590 | 6 | 7.526 | -1.526 | 16.47 | 1.58 |
| O7 | 2 | 0.068 0.858 0.433 | 6 | 7.656 | -1.656 | 15.83 | 1.56 |
| O8 | 2 | 0.881 0.874 0.933 | 6 | 7.658 | -1.658 | 14.71 | 1.52 |
| O9 | 2 | 0.238 0.939 0.864 | 6 | 7.529 | -1.529 | 14.83 | 1.52 |
| O10 | 2 | 0.616 0.263 0.369 | 6 | 7.497 | -1.497 | 14.75 | 1.52 |
| O11 | 2 | 0.498 0.271 0.897 | 6 | 7.551 | -1.551 | 16.08 | 1.57 |
| O12 | 2 | 0.891 0.731 0.108 | 6 | 7.577 | -1.577 | 16.33 | 1.57 |
| O13 | 2 | 0.622 0.131 0.554 | 6 | 7.654 | -1.654 | 15.37 | 1.54 |
| O14 | 2 | 0.680 0.625 0.902 | 6 | 7.655 | -1.655 | 17.14 | 1.60 |
| O15 | 2 | 0.857 0.597 0.391 | 6 | 7.521 | -1.521 | 16.14 | 1.57 |
| O16 | 2 | 0.258 0.088 0.395 | 6 | 7.545 | -1.545 | 15.55 | 1.55 |
| O17 | 2 | 0.573 0.872 0.931 | 6 | 7.646 | -1.646 | 14.61 | 1.52 |
| O18 | 2 | 0.745 0.939 0.364 | 6 | 7.558 | -1.558 | 15.34 | 1.54 |

For an error bar the charges were found again in r²SCAN with lighter settings: 500 eV, a 1×1×1 mesh, a grid of 100×120×144 points and no rVV10.

```
* Integrated atomic properties
# Integrable properties 1 to 4
# Id   cp   ncp   Name  Z   mult     Volume            Pop             Lap          electrons
  1    1    1      O    8   --   1.12428489E+02  9.71684687E+00  4.84830446E+00  7.64194575E+00
  2    2    1      O    8   --   1.12428489E+02  9.71684687E+00  4.84830446E+00  7.64194575E+00
  3    3    2      O    8   --   1.06335473E+02  9.49325719E+00  1.15660778E+00  7.51753883E+00
  4    4    3      O    8   --   1.00520191E+02  9.48796228E+00  3.13492244E-01  7.52180236E+00
  5    5    4      O    8   --   1.08544599E+02  9.50246349E+00  5.99326901E-01  7.48752770E+00
  6    6    2      O    8   --   1.06335473E+02  9.49325719E+00  1.15660778E+00  7.51753883E+00
  7    7    5      O    8   --   1.00728745E+02  9.45857028E+00  5.44985695E-01  7.51881805E+00
  8    8    6      O    8   --   1.10980774E+02  9.66230750E+00 -2.17395671E+00  7.52467914E+00
  9    9    7      O    8   --   1.06477370E+02  9.72142716E+00 -4.83330472E-01  7.65122780E+00
  10   10   7      O    8   --   1.06477370E+02  9.72142716E+00 -4.83330472E-01  7.65122780E+00
  11   11   8      O    8   --   9.89897022E+01  9.71731519E+00 -7.00409151E-01  7.65284319E+00
  12   12   9      O    8   --   1.00092524E+02  9.50265194E+00 -3.00212185E-03  7.52779483E+00
  13   13   10     O    8   --   9.95046492E+01  9.43735869E+00  6.63755611E-02  7.49106050E+00
  14   14   11     O    8   --   1.08442763E+02  9.51885811E+00 -1.52420769E-01  7.54506727E+00
  15   15   12     O    8   --   1.10228761E+02  9.57190277E+00  4.19591488E-01  7.57032185E+00
  16   16   3      O    8   --   1.00520191E+02  9.48796228E+00  3.13492244E-01  7.52180236E+00
  17   17   9      O    8   --   1.00092524E+02  9.50265194E+00 -3.00212188E-03  7.52779483E+00
  18   18   13     O    8   --   1.03448854E+02  9.70175212E+00 -5.89565076E-01  7.64897613E+00
  19   19   14     O    8   --   1.15332815E+02  9.98800636E+00 -8.67703152E+00  7.65011434E+00
  20   20   14     O    8   --   1.15332815E+02  9.98800636E+00 -8.67703152E+00  7.65011434E+00
  21   21   15     O    8   --   1.08923864E+02  9.48327050E+00  2.49606804E-01  7.52251180E+00
  22   22   16     O    8   --   1.04695476E+02  9.53834671E+00  6.80540998E+00  7.54022277E+00
  23   23   6      O    8   --   1.10980774E+02  9.66230750E+00 -2.17395672E+00  7.52467914E+00
  24   24   15     O    8   --   1.08923864E+02  9.48327050E+00  2.49606803E-01  7.52251180E+00
  25   25   11     O    8   --   1.08442763E+02  9.51885811E+00 -1.52420768E-01  7.54506727E+00
  26   26   4      O    8   --   1.08544599E+02  9.50246349E+00  5.99326901E-01  7.48752770E+00
  27   27   17     O    8   --   9.83196880E+01  9.61164980E+00 -3.19337719E-01  7.64125357E+00
  28   28   17     O    8   --   9.83196880E+01  9.61164980E+00 -3.19337719E-01  7.64125357E+00
  29   29   13     O    8   --   1.03448854E+02  9.70175212E+00 -5.89565076E-01  7.64897613E+00
  30   30   18     O    8   --   1.03503129E+02  9.48078935E+00  1.49584266E-01  7.55563356E+00
  31   31   12     O    8   --   1.10228761E+02  9.57190277E+00  4.19591489E-01  7.57032185E+00
  32   32   5      O    8   --   1.00728745E+02  9.45857028E+00  5.44985695E-01  7.51881805E+00
  33   33   10     O    8   --   9.95046492E+01  9.43735869E+00  6.63755611E-02  7.49106050E+00
  34   34   16     O    8   --   1.04695476E+02  9.53834671E+00  6.80540998E+00  7.54022277E+00
  35   35   18     O    8   --   1.03503129E+02  9.48078935E+00  1.49584266E-01  7.55563356E+00
  36   36   8      O    8   --   9.89897022E+01  9.71731519E+00 -7.00409151E-01  7.65284319E+00
  37   37   19     Si   14  --   2.06345348E+01  1.05749372E+01  1.25180173E+00  8.03371114E-01
  38   38   20     Si   14  --   2.05367910E+01  1.05158513E+01  1.52882274E+00  8.10097718E-01
  39   39   21     Si   14  --   2.06814620E+01  1.05010267E+01 -6.22719596E-01  8.07632286E-01
  40   40   21     Si   14  --   2.06814620E+01  1.05010267E+01 -6.22719596E-01  8.07632286E-01
  41   41   22     Si   14  --   2.06443964E+01  1.06181191E+01  1.41829618E+00  8.02986576E-01
  42   42   23     Si   14  --   2.04491689E+01  1.03554607E+01  8.61958497E-01  8.08755744E-01
  43   43   22     Si   14  --   2.06443964E+01  1.06181191E+01  1.41829618E+00  8.02986576E-01
  44   44   23     Si   14  --   2.04491689E+01  1.03554607E+01  8.61958497E-01  8.08755744E-01
  45   45   24     Si   14  --   2.09437398E+01  1.03634417E+01 -1.30497435E+00  8.09689665E-01
  46   46   24     Si   14  --   2.09437398E+01  1.03634417E+01 -1.30497435E+00  8.09689665E-01
  47   47   19     Si   14  --   2.06345348E+01  1.05749372E+01  1.25180173E+00  8.03371114E-01
  48   48   20     Si   14  --   2.05367910E+01  1.05158513E+01  1.52882274E+00  8.10097718E-01
  49   49   25     Sr   38  --   1.09739120E+02  3.46334555E+01  8.20299211E-02  8.33673095E+00
  50   50   25     Sr   38  --   1.09739120E+02  3.46334555E+01  8.20299211E-02  8.33673095E+00
  51   51   26     Sr   38  --   1.14966546E+02  4.33817932E+01 -7.26642188E-01  8.33713664E+00
  52   52   26     Sr   38  --   1.14966546E+02  4.33817932E+01 -7.26642188E-01  8.33713664E+00
  53   53   27     Cd   48  --   1.00414637E+02  4.43139902E+01 -4.14419552E-01  1.06126630E+01
  54   54   27     Cd   48  --   1.00414637E+02  4.43139902E+01 -4.14419552E-01  1.06126630E+01
  55   55   28     Pb   82  --   1.55115408E+02  8.62539918E+01  7.93509898E-01  1.45577055E+01
  56   56   29     Pb   82  --   1.63149266E+02  7.36633539E+01 -5.02011111E+00  1.45805083E+01
  57   57   29     Pb   82  --   1.63149266E+02  7.36633539E+01 -5.02011111E+00  1.45805083E+01
  58   58   28     Pb   82  --   1.55115408E+02  8.62539918E+01  7.93509898E-01  1.45577055E+01
  59   59   30     Pb   82  --   1.36583683E+02  7.41886863E+01  9.82161855E-02  1.45233862E+01
  60   60   30     Pb   82  --   1.36583683E+02  7.41886863E+01  9.82161855E-02  1.45233862E+01
------------------------------------------------------------------------------------------------
  Sum                            5.60271324E+03  1.18391769E+03 -2.98479158E-11  4.24000006E+02
```

critic2 took 9.1 s, reading the grids included, with 16 threads (AMD EPYC).

Then they were found with those settings in the hybrid HSE06.

```
       N       E                     dE             d eps       ncg     rms          rms(c)
DAV:   1    -0.537824012951E+03   -0.53782E+03   -0.17987E+01   688   0.329E+01    0.802E+00
DAV:   2    -0.537721861126E+03    0.10215E+00   -0.87541E-01   816   0.598E+00    0.998E+00
DAV:   3    -0.537576113523E+03    0.14575E+00   -0.20534E-01   816   0.419E+00    0.871E+00
DAV:   4    -0.537526784961E+03    0.49329E-01   -0.94384E-02   864   0.246E+00    0.716E+00
DAV:   5    -0.537509273139E+03    0.17512E-01   -0.26252E-02   528   0.135E+00    0.547E+00
DAV:   6    -0.537502466463E+03    0.68067E-02   -0.11139E-02   544   0.772E-01    0.427E+00
DAV:   7    -0.537499888630E+03    0.25778E-02   -0.50198E-03   464   0.473E-01    0.328E+00
DAV:   8    -0.537498816264E+03    0.10724E-02   -0.16155E-03   352   0.297E-01    0.250E+00
DAV:   9    -0.537498365847E+03    0.45042E-03   -0.99033E-04   288   0.229E-01    0.190E+00
DAV:  10    -0.537498174392E+03    0.19145E-03   -0.68194E-04   288   0.184E-01    0.145E+00
DAV:  11    -0.537498110564E+03    0.63828E-04   -0.57889E-04   288   0.142E-01    0.111E+00
DAV:  12    -0.537498104554E+03    0.60092E-05   -0.45379E-04   288   0.131E-01    0.844E-01
DAV:  13    -0.537498109919E+03   -0.53644E-05   -0.31940E-04   288   0.123E-01    0.647E-01
DAV:  14    -0.537498123918E+03   -0.14000E-04   -0.24571E-04   288   0.927E-02
   1 F= -.53749812E+03 E0= -.53749812E+03  d E =-.603766-134
```

```
* Integrated atomic properties
# Integrable properties 1 to 4
# Id   cp   ncp   Name  Z   mult     Volume            Pop             Lap          electrons
  1    1    1      O    8   --   1.12643611E+02  9.71314323E+00  3.74458162E+00  7.63877007E+00
  2    2    1      O    8   --   1.12643583E+02  9.71314305E+00  3.74457003E+00  7.63876989E+00
  3    3    2      O    8   --   1.06623217E+02  9.49865905E+00  1.02987916E+00  7.52302933E+00
  4    4    3      O    8   --   1.00967940E+02  9.49459976E+00  1.64628273E-01  7.52805017E+00
  5    5    4      O    8   --   1.09118877E+02  9.51145645E+00  6.94711155E-01  7.49662283E+00
  6    6    2      O    8   --   1.06623210E+02  9.49865898E+00  1.02987980E+00  7.52302912E+00
  7    7    5      O    8   --   1.01036421E+02  9.46263233E+00  1.19790231E+00  7.52289706E+00
  8    8    6      O    8   --   1.11483216E+02  9.67100216E+00 -3.02439951E+00  7.53349063E+00
  9    9    7      O    8   --   1.06446799E+02  9.71564654E+00 -5.11350802E-01  7.64540248E+00
  10   10   7      O    8   --   1.06446812E+02  9.71564680E+00 -5.11352155E-01  7.64540232E+00
  11   11   8      O    8   --   9.89403585E+01  9.71171072E+00 -7.20946091E-01  7.64714851E+00
  12   12   9      O    8   --   1.00443650E+02  9.50809585E+00 -9.14975097E-03  7.53286160E+00
  13   13   10     O    8   --   1.00122352E+02  9.44631276E+00  1.06494617E+00  7.49989055E+00
  14   14   11     O    8   --   1.08993545E+02  9.52668995E+00 -1.82615369E-01  7.55281273E+00
  15   15   12     O    8   --   1.10552011E+02  9.57626029E+00  3.48309338E-01  7.57461322E+00
  16   16   3      O    8   --   1.00967930E+02  9.49459969E+00  1.64628772E-01  7.52805014E+00
  17   17   9      O    8   --   1.00443652E+02  9.50809602E+00 -9.14974881E-03  7.53286172E+00
  18   18   13     O    8   --   1.03619804E+02  9.69823690E+00 -6.43182038E-01  7.64544969E+00
  19   19   14     O    8   --   1.15529014E+02  9.98425663E+00 -9.85904881E+00  7.64689629E+00
  20   20   14     O    8   --   1.15529002E+02  9.98425631E+00 -9.85912870E+00  7.64689612E+00
  21   21   15     O    8   --   1.09249195E+02  9.48882692E+00  1.02006463E-01  7.52821062E+00
  22   22   16     O    8   --   1.05136996E+02  9.54512138E+00  5.93230645E+00  7.54662561E+00
  23   23   6      O    8   --   1.11483243E+02  9.67100250E+00 -3.02438902E+00  7.53349101E+00
  24   24   15     O    8   --   1.09249171E+02  9.48882654E+00  1.02003275E-01  7.52821033E+00
  25   25   11     O    8   --   1.08993548E+02  9.52668984E+00 -1.82609843E-01  7.55281271E+00
  26   26   4      O    8   --   1.09118884E+02  9.51145640E+00  6.94710015E-01  7.49662277E+00
  27   27   17     O    8   --   9.84721585E+01  9.60842496E+00 -3.07829671E-01  7.63790575E+00
  28   28   17     O    8   --   9.84721568E+01  9.60842496E+00 -3.07828921E-01  7.63790582E+00
  29   29   13     O    8   --   1.03619799E+02  9.69823688E+00 -6.43174503E-01  7.64544989E+00
  30   30   18     O    8   --   1.03729714E+02  9.48490473E+00  1.84076890E-01  7.55931483E+00
  31   31   12     O    8   --   1.10552054E+02  9.57626123E+00  3.48302050E-01  7.57461346E+00
  32   32   5      O    8   --   1.01036429E+02  9.46263284E+00  1.19791753E+00  7.52289723E+00
  33   33   10     O    8   --   1.00122350E+02  9.44631280E+00  1.06493614E+00  7.49989073E+00
  34   34   16     O    8   --   1.05136990E+02  9.54512129E+00  5.93229768E+00  7.54662546E+00
  35   35   18     O    8   --   1.03729714E+02  9.48490496E+00  1.84075098E-01  7.55931508E+00
  36   36   8      O    8   --   9.89403815E+01  9.71171063E+00 -7.20945017E-01  7.64714862E+00
  37   37   19     Si   14  --   2.08710516E+01  1.05915441E+01  1.27729210E+00  8.19656020E-01
  38   38   20     Si   14  --   2.07741989E+01  1.05326336E+01  1.62036027E+00  8.26573249E-01
  39   39   21     Si   14  --   2.09082555E+01  1.05174033E+01 -6.13563500E-01  8.23659921E-01
  40   40   21     Si   14  --   2.09082599E+01  1.05174038E+01 -6.13562127E-01  8.23660079E-01
  41   41   22     Si   14  --   2.08784977E+01  1.06346120E+01  1.45168495E+00  8.19175194E-01
  42   42   23     Si   14  --   2.06836981E+01  1.03721108E+01  8.43227167E-01  8.25079301E-01
  43   43   22     Si   14  --   2.08784948E+01  1.06346118E+01  1.45168518E+00  8.19174954E-01
  44   44   23     Si   14  --   2.06836878E+01  1.03721099E+01  8.43226447E-01  8.25078599E-01
  45   45   24     Si   14  --   2.11780603E+01  1.03799744E+01 -1.30061516E+00  8.25891798E-01
  46   46   24     Si   14  --   2.11780660E+01  1.03799749E+01 -1.30061280E+00  8.25892173E-01
  47   47   19     Si   14  --   2.08710542E+01  1.05915443E+01  1.27729229E+00  8.19656138E-01
  48   48   20     Si   14  --   2.07741948E+01  1.05326334E+01  1.62035862E+00  8.26573056E-01
  49   49   25     Sr   38  --   1.09586050E+02  3.46248848E+01  9.46103110E-02  8.32795535E+00
  50   50   25     Sr   38  --   1.09586056E+02  3.46248852E+01  9.46083166E-02  8.32795554E+00
  51   51   26     Sr   38  --   1.14815902E+02  4.33740173E+01 -5.66154237E-01  8.32956960E+00
  52   52   26     Sr   38  --   1.14815900E+02  4.33740153E+01 -5.66143255E-01  8.32956932E+00
  53   53   27     Cd   48  --   9.95968781E+01  4.42981848E+01 -4.55717851E-01  1.05971249E+01
  54   54   27     Cd   48  --   9.95968685E+01  4.42981846E+01 -4.55719894E-01  1.05971247E+01
  55   55   28     Pb   82  --   1.53147168E+02  8.62126718E+01  3.35866043E+00  1.45179617E+01
  56   56   29     Pb   82  --   1.61202346E+02  7.36239299E+01 -5.08484001E+00  1.45418442E+01
  57   57   29     Pb   82  --   1.61202340E+02  7.36239284E+01 -5.08483675E+00  1.45418439E+01
  58   58   28     Pb   82  --   1.53147199E+02  8.62126705E+01  3.35864995E+00  1.45179619E+01
  59   59   30     Pb   82  --   1.34605617E+02  7.41508074E+01  1.70271799E-01  1.44855202E+01
  60   60   30     Pb   82  --   1.34605613E+02  7.41508078E+01  1.70269511E-01  1.44855202E+01
------------------------------------------------------------------------------------------------
  Sum                            5.60271324E+03  1.18391751E+03 -1.67446612E-12  4.24000006E+02
```

The error bar is the root of the sum of the squares of the two changes in each element's mean. It covers the settings and the choice between these two functionals, and not the choice of how to divide space.

| Element | First run (e) | Lighter settings (e) | HSE06 (e) | ± |
| --- | --- | --- | --- | --- |
| Sr | +1.664 | +1.663 | +1.671 | 0.008 |
| Cd | +1.388 | +1.387 | +1.403 | 0.016 |
| Si | +3.203 | +3.193 | +3.177 | 0.019 |
| Pb | +1.447 | +1.446 | +1.485 | 0.039 |
| O | -1.571 | -1.567 | -1.570 | 0.005 |

Hirshfeld's rule divides space otherwise. It shares the density at each point among the atoms in proportion to their free, neutral densities, and usually gives smaller charges. Here it was applied to the smooth valence density of the first run.

```
* Integrated atomic properties
# Integrable properties 1 to 4
# Id   cp   ncp   Name  Z   mult     Volume            Pop             Lap          electrons
  1    1    1      O    8   --   6.05002005E+01  8.29352700E+00 -2.99611662E+00  6.25650944E+00
  2    2    1      O    8   --   6.05002005E+01  8.29352700E+00 -2.99611662E+00  6.25650944E+00
  3    3    2      O    8   --   5.75910623E+01  8.32391477E+00 -2.72096182E+00  6.32989182E+00
  4    4    3      O    8   --   5.63166705E+01  8.32536520E+00 -2.76895407E+00  6.33103338E+00
  5    5    4      O    8   --   6.03316888E+01  8.33676114E+00 -2.60596639E+00  6.32558776E+00
  6    6    2      O    8   --   5.75910623E+01  8.32391477E+00 -2.72096182E+00  6.32989182E+00
  7    7    5      O    8   --   5.68486054E+01  8.41305417E+00 -2.70097200E+00  6.34314291E+00
  8    8    6      O    8   --   6.02305755E+01  8.36542985E+00 -2.70387343E+00  6.34488693E+00
  9    9    7      O    8   --   5.51114275E+01  8.23904750E+00 -3.18873030E+00  6.23089600E+00
  10   10   7      O    8   --   5.51114275E+01  8.23904750E+00 -3.18873030E+00  6.23089600E+00
  11   11   8      O    8   --   5.30766450E+01  8.27065527E+00 -3.18392516E+00  6.23178193E+00
  12   12   9      O    8   --   5.62774604E+01  8.34125386E+00 -2.73836197E+00  6.33115103E+00
  13   13   10     O    8   --   5.66027281E+01  8.45466406E+00 -2.66833280E+00  6.32935869E+00
  14   14   11     O    8   --   5.86827332E+01  8.35373185E+00 -2.74329291E+00  6.35777076E+00
  15   15   12     O    8   --   5.94663076E+01  8.41003008E+00 -2.78483202E+00  6.36458208E+00
  16   16   3      O    8   --   5.63166705E+01  8.32536520E+00 -2.76895407E+00  6.33103338E+00
  17   17   9      O    8   --   5.62774604E+01  8.34125386E+00 -2.73836197E+00  6.33115103E+00
  18   18   13     O    8   --   5.49472410E+01  8.25894329E+00 -3.09949996E+00  6.24518475E+00
  19   19   14     O    8   --   6.03215290E+01  8.32260441E+00 -3.06397459E+00  6.24732017E+00
  20   20   14     O    8   --   6.03215290E+01  8.32260441E+00 -3.06397459E+00  6.24732017E+00
  21   21   15     O    8   --   5.87788433E+01  8.34688268E+00 -2.70878466E+00  6.33633600E+00
  22   22   16     O    8   --   5.75992128E+01  8.35302845E+00 -2.76955125E+00  6.34088917E+00
  23   23   6      O    8   --   6.02305755E+01  8.36542985E+00 -2.70387343E+00  6.34488693E+00
  24   24   15     O    8   --   5.87788433E+01  8.34688268E+00 -2.70878466E+00  6.33633600E+00
  25   25   11     O    8   --   5.86827332E+01  8.35373185E+00 -2.74329291E+00  6.35777076E+00
  26   26   4      O    8   --   6.03316888E+01  8.33676114E+00 -2.60596639E+00  6.32558776E+00
  27   27   17     O    8   --   5.36952453E+01  8.25910514E+00 -3.09826956E+00  6.24745574E+00
  28   28   17     O    8   --   5.36952453E+01  8.25910514E+00 -3.09826956E+00  6.24745574E+00
  29   29   13     O    8   --   5.49472410E+01  8.25894329E+00 -3.09949996E+00  6.24518475E+00
  30   30   18     O    8   --   5.69513769E+01  8.37377025E+00 -2.83150916E+00  6.34058395E+00
  31   31   12     O    8   --   5.94663076E+01  8.41003008E+00 -2.78483202E+00  6.36458208E+00
  32   32   5      O    8   --   5.68486054E+01  8.41305417E+00 -2.70097200E+00  6.34314291E+00
  33   33   10     O    8   --   5.66027281E+01  8.45466406E+00 -2.66833280E+00  6.32935869E+00
  34   34   16     O    8   --   5.75992128E+01  8.35302845E+00 -2.76955125E+00  6.34088917E+00
  35   35   18     O    8   --   5.69513769E+01  8.37377025E+00 -2.83150916E+00  6.34058395E+00
  36   36   8      O    8   --   5.30766450E+01  8.27065527E+00 -3.18392516E+00  6.23178193E+00
  37   37   19     Si   14  --   1.09766367E+02  1.34717883E+01  5.53349609E+00  3.61037164E+00
  38   38   20     Si   14  --   1.07195928E+02  1.36468813E+01  5.53697390E+00  3.62633708E+00
  39   39   21     Si   14  --   1.02219445E+02  1.39212837E+01  5.58316118E+00  3.61435367E+00
  40   40   21     Si   14  --   1.02219445E+02  1.39212837E+01  5.58316118E+00  3.61435367E+00
  41   41   22     Si   14  --   1.10808247E+02  1.33451543E+01  5.57793144E+00  3.60676247E+00
  42   42   23     Si   14  --   1.07765265E+02  1.33813655E+01  5.60240491E+00  3.63471000E+00
  43   43   22     Si   14  --   1.10808247E+02  1.33451543E+01  5.57793144E+00  3.60676247E+00
  44   44   23     Si   14  --   1.07765265E+02  1.33813655E+01  5.60240491E+00  3.63471000E+00
  45   45   24     Si   14  --   1.05196600E+02  1.41739679E+01  5.52734075E+00  3.60482698E+00
  46   46   24     Si   14  --   1.05196600E+02  1.41739679E+01  5.52734075E+00  3.60482698E+00
  47   47   19     Si   14  --   1.09766367E+02  1.34717883E+01  5.53349609E+00  3.61037164E+00
  48   48   20     Si   14  --   1.07195928E+02  1.36468813E+01  5.53697390E+00  3.62633708E+00
  49   49   25     Sr   38  --   1.85215808E+02  3.61343698E+01  4.32474862E+00  9.62213136E+00
  50   50   25     Sr   38  --   1.85215808E+02  3.61343698E+01  4.32474862E+00  9.62213136E+00
  51   51   26     Sr   38  --   2.08236142E+02  3.97782196E+01  4.25439082E+00  9.61345605E+00
  52   52   26     Sr   38  --   2.08236142E+02  3.97782196E+01  4.25439082E+00  9.61345605E+00
  53   53   27     Cd   48  --   1.42859321E+02  4.57863487E+01  2.01073932E+00  1.14193970E+01
  54   54   27     Cd   48  --   1.42859321E+02  4.57863487E+01  2.01073932E+00  1.14193970E+01
  55   55   28     Pb   82  --   2.00819378E+02  7.65576858E+01  2.40207056E+00  1.53530067E+01
  56   56   29     Pb   82  --   2.06157989E+02  1.12155214E+02  2.34386914E+00  1.53649700E+01
  57   57   29     Pb   82  --   2.06157989E+02  1.12155214E+02  2.34386914E+00  1.53649700E+01
  58   58   28     Pb   82  --   2.00819378E+02  7.65576858E+01  2.40207056E+00  1.53530067E+01
  59   59   30     Pb   82  --   1.81786578E+02  7.68299835E+01  2.67878196E+00  1.53953121E+01
  60   60   30     Pb   82  --   1.81786578E+02  7.68299835E+01  2.67878196E+00  1.53953121E+01
------------------------------------------------------------------------------------------------
  Sum                            5.60271324E+03  1.23844806E+03  2.01656025E-10  4.23999995E+02
```

critic2 took 22.5 s, reading the grids included, with 16 threads (AMD EPYC).

| Element | Valence | Mean N | Hirshfeld charge (e) | Bader charge (e) |
| --- | --- | --- | --- | --- |
| Sr | 10 | 9.618 | +0.382 | +1.664 |
| Cd | 12 | 11.419 | +0.581 | +1.388 |
| Si | 4 | 3.616 | +0.384 | +3.203 |
| Pb | 16 | 15.371 | +0.629 | +1.447 |
| O | 6 | 6.307 | -0.307 | -1.571 |

The nominal charges are oxidation states that were assumed with the composition, and not calculated, so they need not be this structure's. Against them the mean Bader charges are Sr +1.66 for +2 (83%), Cd +1.39 for +2 (69%), Si +3.20 for +4 (80%), Pb +1.45 for +2 (72%) and O -1.57 for -2 (79%).

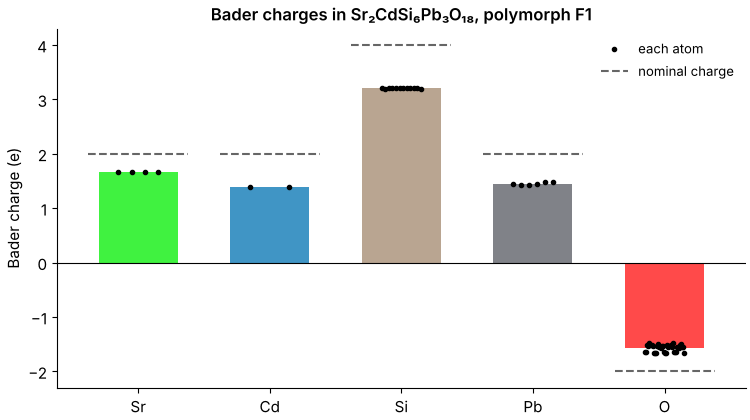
Ordering F1-1 (P-1). The Bader charge of each atom (dots) and each element's mean (bars), with the assumed nominal charges (dashed).

Neighbours are pairs with no third atom in the sphere that they span, and within 1.2 times either atom's nearest distance, with each distance scaled by the two covalent radii. A contact with under a fifth of the density of the densest one between the same elements is left out, as is one whose line dips twice. Along each pair's straight line the density of all electrons was interpolated, and its least value found. That lies close to the bond critical point of an unbent bond. It is low where closed shells touch, and higher where electrons are shared. Its place divides the distance into two radii.

| Pair | Distance (Å) | In the cell | Least density (e/Å³) | First radius (Å) | Second radius (Å) |
| --- | --- | --- | --- | --- | --- |
| Si3–O3 | 1.600 | 2 | 1.151 | 0.67 | 0.93 |
| Si6–O16 | 1.602 | 2 | 1.148 | 0.67 | 0.93 |
| Si5–O6 | 1.603 | 2 | 1.156 | 0.67 | 0.93 |
| Si3–O9 | 1.604 | 2 | 1.151 | 0.67 | 0.93 |
| Si1–O11 | 1.609 | 2 | 1.137 | 0.68 | 0.93 |
| Si6–O18 | 1.609 | 2 | 1.136 | 0.68 | 0.93 |
| Si2–O4 | 1.610 | 2 | 1.133 | 0.68 | 0.93 |
| Si2–O12 | 1.610 | 2 | 1.135 | 0.68 | 0.93 |
| Si4–O15 | 1.610 | 2 | 1.137 | 0.68 | 0.93 |
| Si1–O2 | 1.614 | 2 | 1.120 | 0.68 | 0.94 |
| Si4–O5 | 1.617 | 2 | 1.116 | 0.68 | 0.94 |
| Si5–O10 | 1.620 | 2 | 1.108 | 0.66 | 0.96 |
| Si5–O13 | 1.653 | 2 | 0.990 | 0.68 | 0.98 |
| Si4–O1 | 1.655 | 2 | 0.988 | 0.68 | 0.98 |
| Si5–O1 | 1.655 | 2 | 0.990 | 0.68 | 0.98 |
| Si2–O8 | 1.660 | 2 | 0.971 | 0.68 | 0.98 |
| Si1–O17 | 1.661 | 2 | 0.968 | 0.68 | 0.98 |
| Si1–O14 | 1.663 | 2 | 0.969 | 0.68 | 0.98 |
| Si3–O17 | 1.668 | 2 | 0.954 | 0.68 | 0.98 |
| Si2–O14 | 1.670 | 2 | 0.953 | 0.68 | 0.99 |
| Si6–O13 | 1.671 | 2 | 0.945 | 0.69 | 0.99 |
| Si3–O8 | 1.672 | 2 | 0.943 | 0.69 | 0.99 |
| Si4–O7 | 1.675 | 2 | 0.939 | 0.69 | 0.99 |
| Si6–O7 | 1.682 | 2 | 0.922 | 0.69 | 0.99 |
| Cd–O4 | 2.223 | 2 | 0.435 | 1.16 | 1.07 |
| Cd–O5 | 2.244 | 2 | 0.419 | 1.17 | 1.08 |
| Cd–O10 | 2.248 | 2 | 0.415 | 1.17 | 1.08 |
| Cd–O2 | 2.335 | 2 | 0.336 | 1.21 | 1.12 |
| Cd–O15 | 2.436 | 2 | 0.269 | 1.27 | 1.17 |
| Cd–O9 | 2.547 | 2 | 0.210 | 1.32 | 1.22 |
| Pb2–O3 | 2.282 | 2 | 0.462 | 1.21 | 1.07 |
| Pb1–O16 | 2.390 | 2 | 0.363 | 1.27 | 1.12 |
| Pb3–O9 | 2.418 | 2 | 0.351 | 1.28 | 1.14 |
| Pb1–O6 | 2.431 | 2 | 0.349 | 1.29 | 1.14 |
| Pb3–O10 | 2.445 | 2 | 0.335 | 1.30 | 1.15 |
| Pb2–O4 | 2.459 | 2 | 0.331 | 1.30 | 1.16 |
| Pb3–O18 | 2.487 | 2 | 0.305 | 1.32 | 1.17 |
| Pb2–O2 | 2.531 | 2 | 0.283 | 1.34 | 1.19 |
| Pb3–O11 | 2.580 | 2 | 0.256 | 1.37 | 1.21 |
| Pb1–O15 | 2.581 | 2 | 0.257 | 1.34 | 1.24 |
| Pb2–O11 | 2.634 | 2 | 0.229 | 1.40 | 1.24 |
| Pb1–O5 | 2.654 | 2 | 0.221 | 1.41 | 1.25 |
| Pb2–O12 | 2.726 | 2 | 0.192 | 1.44 | 1.28 |
| Pb3–O17 | 2.804 | 2 | 0.152 | 1.49 | 1.32 |
| Pb1–O10 | 2.814 | 2 | 0.161 | 1.49 | 1.32 |
| Pb1–O6 | 2.840 | 2 | 0.158 | 1.51 | 1.33 |
| Pb3–O3 | 2.849 | 2 | 0.152 | 1.54 | 1.31 |
| Pb3–O16 | 2.877 | 2 | 0.145 | 1.55 | 1.32 |
| Sr2–O11 | 2.440 | 2 | 0.276 | 1.27 | 1.17 |
| Sr2–O6 | 2.450 | 2 | 0.267 | 1.27 | 1.18 |
| Sr2–O12 | 2.471 | 2 | 0.257 | 1.28 | 1.19 |
| Sr2–O15 | 2.481 | 2 | 0.252 | 1.29 | 1.19 |
| Sr2–O2 | 2.514 | 2 | 0.232 | 1.31 | 1.21 |
| Sr1–O5 | 2.520 | 2 | 0.232 | 1.31 | 1.21 |
| Sr1–O18 | 2.529 | 2 | 0.227 | 1.32 | 1.21 |
| Sr1–O12 | 2.542 | 2 | 0.222 | 1.32 | 1.22 |
| Sr1–O9 | 2.570 | 2 | 0.206 | 1.34 | 1.23 |
| Sr2–O18 | 2.578 | 2 | 0.201 | 1.34 | 1.24 |
| Sr1–O16 | 2.589 | 2 | 0.201 | 1.35 | 1.24 |
| Sr1–O3 | 2.617 | 2 | 0.188 | 1.36 | 1.26 |
| Sr1–O8 | 2.761 | 2 | 0.127 | 1.44 | 1.33 |
| Sr1–O7 | 2.863 | 2 | 0.101 | 1.49 | 1.37 |

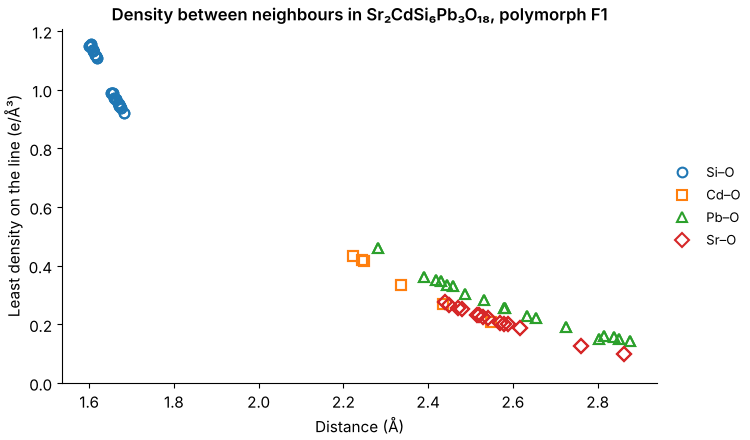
Ordering F1-1 (P-1). The least electron density on the straight line between each pair of neighbours, against their distance.

This is the density in e/Å³ along the densest contact of each pair of elements, against the share of the way from the first atom to the second.

| Share | Si–O, 1.60 Å | Cd–O, 2.22 Å | Pb–O, 2.28 Å | Sr–O, 2.44 Å |
| --- | --- | --- | --- | --- |
| 0.15 | 36.5 | 24.4 | 43.5 | 18.9 |
| 0.20 | 15.3 | 15.8 | 18.2 | 5.4 |
| 0.25 | 6.11 | 8.61 | 9.02 | 3.08 |
| 0.30 | 2.64 | 4.13 | 4.28 | 1.94 |
| 0.35 | 1.47 | 1.96 | 2.08 | 1.15 |
| 0.40 | 1.17 | 0.993 | 1.09 | 0.655 |
| 0.45 | 1.2 | 0.584 | 0.652 | 0.392 |
| 0.50 | 1.39 | 0.444 | 0.485 | 0.286 |
| 0.55 | 1.7 | 0.456 | 0.471 | 0.29 |
| 0.60 | 2.15 | 0.593 | 0.582 | 0.392 |
| 0.65 | 2.77 | 0.892 | 0.847 | 0.62 |
| 0.70 | 3.62 | 1.44 | 1.35 | 1.06 |
| 0.75 | 4.72 | 2.36 | 2.22 | 1.87 |
| 0.80 | 6.02 | 3.83 | 3.64 | 3.25 |
| 0.85 | 8.35 | 5.84 | 5.63 | 5.36 |

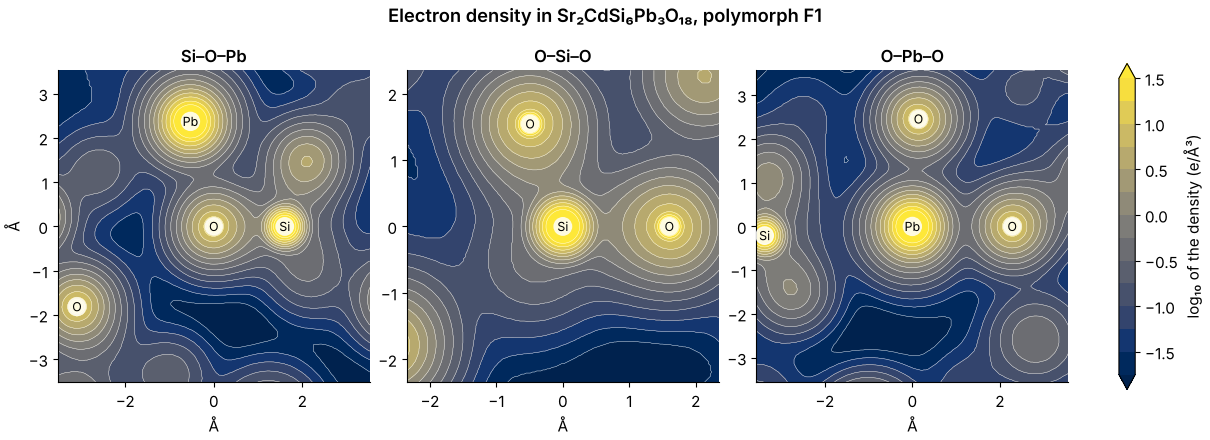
Ordering F1-1 (P-1). The density of all electrons in planes through Si–O–Pb, O–Si–O and O–Pb–O, with contours a quarter of a decade apart. Atoms within 0.35 Å of a plane are labelled.

The electron localisation function, ELF, is near 1 where electrons pair, 0.5 in a uniform gas, and near 0 between closed shells. It was found from the smooth valence orbitals on a grid of 54×60×70 points, so it is only qualitative near a nucleus, and means nothing inside the cores. These are its values along the same lines.

| Share | Si–O | Cd–O | Pb–O | Sr–O |
| --- | --- | --- | --- | --- |
| 0.25 | 0.37 | 0.06 | 0.15 | 0.88 |
| 0.30 | 0.57 | 0.13 | 0.17 | 0.87 |
| 0.35 | 0.71 | 0.20 | 0.26 | 0.82 |
| 0.40 | 0.78 | 0.20 | 0.32 | 0.59 |
| 0.45 | 0.82 | 0.15 | 0.27 | 0.24 |
| 0.50 | 0.84 | 0.12 | 0.19 | 0.09 |
| 0.55 | 0.86 | 0.21 | 0.23 | 0.13 |
| 0.60 | 0.86 | 0.48 | 0.43 | 0.37 |
| 0.65 | 0.84 | 0.74 | 0.69 | 0.69 |
| 0.70 | 0.80 | 0.84 | 0.82 | 0.83 |
| 0.75 | 0.73 | 0.85 | 0.84 | 0.86 |

| Pair | Mean ELF where the density is least |
| --- | --- |
| Si–O | 0.80 |
| Cd–O | 0.12 |
| Pb–O | 0.12 |
| Sr–O | 0.07 |

Only the outer shell of Si counts in this ELF, which raises it beside that element even where a bond is ionic. A high value there doesn't show covalent bonding.

Its maxima above 0.6 that lie over 0.45 Å from every nucleus mark bonding pairs, lone pairs, or the closed outer shell of an anion or a cation. One this close to a heavy atom can lie inside its core. In a void with almost no density the function is unreliable. Those over 0.5 Å beyond the nearest atom's covalent radius aren't listed. This is the highest beside each site.

| Nearest site | ELF | Fractional position | Distance (Å) | Next nearest | Its distance (Å) |
| --- | --- | --- | --- | --- | --- |
| Sr1 | 0.89 | 0.981 0.067 0.743 | 0.72 | O12 | 2.21 |
| Sr2 | 0.89 | 0.389 0.400 0.771 | 0.70 | O2 | 2.10 |
| O13 | 0.88 | 0.444 0.900 0.443 | 0.60 | Si6 | 1.99 |
| O8 | 0.88 | 0.944 0.900 0.914 | 0.61 | Si2 | 2.02 |
| O1 | 0.88 | 0.167 0.550 0.400 | 0.61 | Si4 | 2.00 |
| O14 | 0.88 | 0.333 0.433 0.143 | 0.61 | Si1 | 2.02 |
| O7 | 0.88 | 0.981 0.117 0.586 | 0.58 | Si6 | 1.99 |
| O17 | 0.88 | 0.519 0.900 0.929 | 0.58 | Si1 | 1.97 |
| O6 | 0.87 | 0.519 0.600 0.357 | 0.58 | Sr2 | 1.97 |
| O15 | 0.87 | 0.167 0.400 0.657 | 0.57 | Sr2 | 1.96 |
| O4 | 0.87 | 0.000 0.433 0.157 | 0.58 | Si2 | 2.05 |
| O5 | 0.87 | 0.981 0.200 0.343 | 0.60 | Sr1 | 1.93 |
| O2 | 0.87 | 0.333 0.550 0.843 | 0.61 | Sr2 | 1.92 |
| O9 | 0.87 | 0.185 0.950 0.829 | 0.63 | Sr1 | 1.95 |
| O16 | 0.87 | 0.778 0.933 0.657 | 0.61 | Si6 | 1.97 |
| O3 | 0.87 | 0.204 0.917 0.157 | 0.60 | Si3 | 2.01 |
| O11 | 0.87 | 0.481 0.300 0.857 | 0.61 | Sr2 | 1.90 |
| O18 | 0.86 | 0.796 0.917 0.329 | 0.61 | Sr1 | 2.04 |
| O10 | 0.86 | 0.556 0.267 0.343 | 0.60 | Si5 | 2.01 |
| O12 | 0.86 | 0.148 0.300 0.857 | 0.62 | Sr2 | 1.89 |

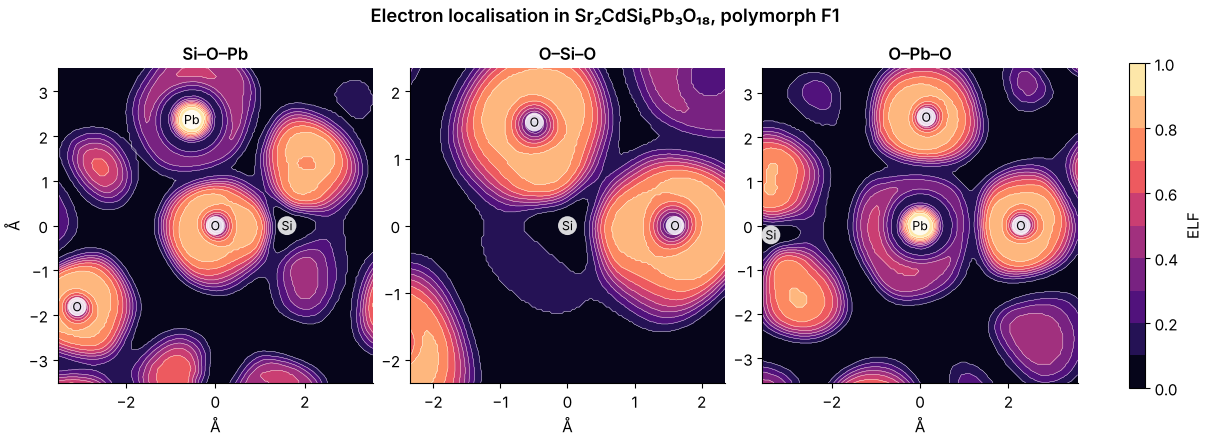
Ordering F1-1 (P-1). The electron localisation function of the valence electrons in planes through Si–O–Pb, O–Si–O and O–Pb–O. Atoms within 0.35 Å of a plane are labelled, and values inside their cores mean nothing. Any specks or ragged edges where the density is low are numerical noise.

VASP averages an electron's electrostatic energy in the smooth density over a small sphere round each nucleus. Between atoms of one element, a lower energy tends to bind the core electrons more tightly. It isn't a core level, which also feels exchange and correlation, and the true shape of the atom's own shells inside its sphere. So calculated core levels can split by more or less. These are VASP's values in eV, with the atoms in order of atomic number.

```
 average (electrostatic) potential at core
       1-120.3000       2-120.3000       3-119.5611       4-119.4222       5-119.4306
       6-119.5611       7-119.1858       8-119.3638       9-120.2925      10-120.2925
      11-120.4062      12-119.2802      13-119.3559      14-119.0859      15-118.9721
      16-119.4222      17-119.2802      18-120.3216      19-120.3254      20-120.3254
      21-119.4234      22-119.2177      23-119.3638      24-119.4234      25-119.0859
      26-119.4306      27-120.4003      28-120.4003      29-120.3216      30-119.1652
      31-118.9721      32-119.1858      33-119.3559      34-119.2177      35-119.1652
      36-120.4062      37 -87.8767      38 -87.8118      39 -87.8858      40 -87.8858
      41 -87.8365      42 -87.8127      43 -87.8365      44 -87.8127      45 -87.8151
      46 -87.8151      47 -87.8767      48 -87.8118      49 -59.7689      50 -59.7689
      51 -59.5154      52 -59.5154      53 -71.5622      54 -71.5622      55 -56.7749
      56 -56.7264      57 -56.7264      58 -56.7749      59 -56.3227      60 -56.3227
```

| Site | Energy at the core (eV) | Below the element's mean (eV) | Madelung potential of the Bader charges (V) | Of the nominal charges (V) |
| --- | --- | --- | --- | --- |
| Sr1 | -59.769 | +0.13 | -16.58 | -20.66 |
| Sr2 | -59.515 | -0.13 | -17.61 | -22.09 |
| Cd | -71.562 | 0.00 | -17.77 | -24.53 |
| Si1 | -87.877 | +0.04 | -37.41 | -46.75 |
| Si2 | -87.812 | -0.03 | -37.16 | -46.46 |
| Si3 | -87.886 | +0.05 | -37.50 | -46.93 |
| Si4 | -87.837 | 0.00 | -37.53 | -47.06 |
| Si5 | -87.813 | -0.03 | -37.32 | -46.75 |
| Si6 | -87.815 | -0.02 | -37.47 | -46.91 |
| Pb1 | -56.775 | +0.17 | -14.40 | -19.55 |
| Pb2 | -56.726 | +0.12 | -13.95 | -19.05 |
| Pb3 | -56.323 | -0.29 | -15.01 | -19.96 |
| O1 | -120.300 | +0.66 | +25.01 | +30.96 |
| O2 | -119.561 | -0.08 | +18.69 | +24.33 |
| O3 | -119.422 | -0.22 | +19.68 | +25.49 |
| O4 | -119.431 | -0.21 | +18.46 | +24.72 |
| O5 | -119.186 | -0.45 | +19.61 | +25.39 |
| O6 | -119.364 | -0.28 | +19.04 | +24.48 |
| O7 | -120.293 | +0.65 | +25.03 | +30.44 |
| O8 | -120.406 | +0.77 | +25.47 | +31.12 |
| O9 | -119.280 | -0.36 | +19.27 | +24.83 |
| O10 | -119.356 | -0.28 | +18.92 | +25.08 |
| O11 | -119.086 | -0.55 | +20.26 | +25.84 |
| O12 | -118.972 | -0.67 | +20.31 | +25.36 |
| O13 | -120.322 | +0.68 | +25.44 | +31.39 |
| O14 | -120.325 | +0.69 | +25.25 | +31.13 |
| O15 | -119.423 | -0.22 | +18.57 | +23.97 |
| O16 | -119.218 | -0.42 | +19.75 | +25.21 |
| O17 | -120.400 | +0.76 | +25.19 | +31.21 |
| O18 | -119.165 | -0.47 | +19.95 | +25.00 |

The Madelung potentials are Ewald sums over point charges at the other nuclei. A higher one binds electrons more tightly, but it leaves out the atom's own charge and the shapes of its neighbours, so it need not follow small shifts. Their energy, E = ½ Σ qV, is -24.49 eV per atom with the Bader charges and -39.12 with the nominal ones.

### Ordering F1-7 (P1)

The cell has 60 atoms, and these vectors in Å, which fix the axes x, y and z and all fractional coordinates: a₁ = (8.4392, 0.0057, 0.0025); a₂ = (-1.7064, 9.4995, -0.0071); a₃ = (-0.0327, -3.3462, 10.3362). The density is that of r²SCAN+rVV10 in VASP at 600 eV, on a 2×2×2 mesh of k-points, and is tabulated on a grid of 128×144×160 points.

```
       N       E                     dE             d eps       ncg     rms          rms(c)
DAV:   1    -0.925158547484E+03   -0.92516E+03   -0.11782E+01  6064   0.172E+01    0.195E+01
DAV:   2    -0.925130055947E+03    0.28492E-01   -0.77495E-01  7416   0.408E+00    0.123E+01
DAV:   3    -0.925125959333E+03    0.40966E-02   -0.42081E-01  7184   0.245E+00    0.235E+00
DAV:   4    -0.925102969925E+03    0.22989E-01   -0.12474E-01  7616   0.166E+00    0.116E+00
DAV:   5    -0.925103552928E+03   -0.58300E-03   -0.10067E-02  7272   0.400E-01    0.186E-01
DAV:   6    -0.925103431094E+03    0.12183E-03   -0.83371E-04  7840   0.148E-01    0.131E-01
DAV:   7    -0.925103455316E+03   -0.24222E-04   -0.38367E-04  7312   0.827E-02    0.737E-02
DAV:   8    -0.925103434935E+03    0.20382E-04   -0.50120E-05  3672   0.565E-02    0.546E-02
DAV:   9    -0.925103448011E+03   -0.13077E-04   -0.17179E-04  5704   0.392E-02
   1 F= -.92510345E+03 E0= -.92510345E+03  d E =-.103982E-26
```

This is critic2's table, with the atoms in order of atomic number. Volumes are in bohr³, each of 0.14818 Å³. The last column has the valence electrons in each basin, and the columns cp, ncp and mult, which label the sites, aren't used. Nor are Pop and Lap, the sums of the whole density and its Laplacian, which the cusps spoil.

```
* Integrated atomic properties
# Integrable properties 1 to 4
# Id   cp   ncp   Name  Z   mult     Volume            Pop             Lap          electrons
  1    1    1      O    8   --   1.12690686E+02  9.63548993E+00  1.78537133E+00  7.64845847E+00
  2    2    2      O    8   --   1.11845981E+02  9.65496857E+00 -1.59868089E+00  7.64681375E+00
  3    3    3      O    8   --   1.06176068E+02  9.48338578E+00  2.59398351E-01  7.51679336E+00
  4    4    4      O    8   --   1.00636828E+02  9.51991932E+00  1.03466584E-01  7.53910989E+00
  5    5    5      O    8   --   1.08379384E+02  9.48948683E+00 -9.17529290E-01  7.48832864E+00
  6    6    6      O    8   --   1.03386793E+02  9.46623715E+00 -7.81716618E-02  7.49086204E+00
  7    7    7      O    8   --   1.00953075E+02  9.54860416E+00 -1.61669794E-01  7.52552342E+00
  8    8    8      O    8   --   1.10065309E+02  9.51675120E+00 -1.61742418E+00  7.52608297E+00
  9    9    9      O    8   --   1.07161841E+02  9.67613821E+00  3.44571009E-02  7.65565194E+00
  10   10   10     O    8   --   1.06185412E+02  9.67036457E+00 -8.90712256E-01  7.65571638E+00
  11   11   11     O    8   --   9.86698507E+01  9.64783587E+00  1.45359096E+00  7.65720660E+00
  12   12   12     O    8   --   1.02710624E+02  9.66808197E+00 -5.30848798E-01  7.56622476E+00
  13   13   13     O    8   --   1.00084661E+02  9.50624994E+00  1.41714343E+00  7.49795284E+00
  14   14   14     O    8   --   1.10545269E+02  9.58120499E+00  2.04602621E+00  7.57615004E+00
  15   15   15     O    8   --   1.06215694E+02  9.53992372E+00 -1.70226557E+00  7.54731767E+00
  16   16   16     O    8   --   9.99396845E+01  9.51515379E+00  2.62601881E+00  7.52452623E+00
  17   17   17     O    8   --   1.01526332E+02  9.51654276E+00 -3.33231777E-02  7.53273618E+00
  18   18   18     O    8   --   1.04243610E+02  9.64797237E+00  9.07051489E-01  7.65830094E+00
  19   19   19     O    8   --   1.14859103E+02  9.67988520E+00 -1.29724426E+00  7.65449662E+00
  20   20   20     O    8   --   1.15759990E+02  9.64207302E+00 -5.30009693E+00  7.65469520E+00
  21   21   21     O    8   --   1.07234545E+02  9.51729247E+00 -1.72943946E-01  7.49825246E+00
  22   22   22     O    8   --   1.04674043E+02  9.56160991E+00  8.77306799E-02  7.54431839E+00
  23   23   23     O    8   --   1.07651693E+02  9.59409063E+00 -2.87907951E-01  7.49839522E+00
  24   24   24     O    8   --   1.09433709E+02  9.56212227E+00 -1.00344806E+00  7.52179906E+00
  25   25   25     O    8   --   1.04113146E+02  9.51047974E+00  2.32304277E-01  7.52298696E+00
  26   26   26     O    8   --   1.09030993E+02  9.49758386E+00 -5.15977118E-01  7.48756554E+00
  27   27   27     O    8   --   9.88584856E+01  9.68387383E+00  1.29203862E+00  7.65208658E+00
  28   28   28     O    8   --   9.87989251E+01  9.64581645E+00 -5.81935915E-01  7.64667491E+00
  29   29   29     O    8   --   1.03970192E+02  9.63616621E+00  4.45145078E-01  7.65534700E+00
  30   30   30     O    8   --   1.02084366E+02  9.55283970E+00  1.78682097E-01  7.53818829E+00
  31   31   31     O    8   --   1.09105134E+02  9.54945557E+00  1.22007731E+00  7.57490353E+00
  32   32   32     O    8   --   1.00576901E+02  9.63870518E+00 -1.33794824E-01  7.52420657E+00
  33   33   33     O    8   --   1.01091546E+02  9.54412076E+00 -2.46714724E-01  7.52544283E+00
  34   34   34     O    8   --   1.05104189E+02  9.58731730E+00  1.90886530E+00  7.55884268E+00
  35   35   35     O    8   --   1.06464293E+02  9.68703053E+00  8.87619504E-01  7.59189125E+00
  36   36   36     O    8   --   9.97425071E+01  9.67874482E+00  3.26276046E-01  7.65829719E+00
  37   37   37     Si   14  --   2.05187718E+01  1.15918053E+01 -1.86416555E+00  7.95717969E-01
  38   38   38     Si   14  --   2.04420058E+01  1.07504897E+01 -2.60347236E+00  8.02009701E-01
  39   39   39     Si   14  --   2.02691555E+01  1.05143060E+01  5.56675897E-01  7.96670682E-01
  40   40   40     Si   14  --   2.01975990E+01  1.05730496E+01 -4.41845502E-01  7.95286977E-01
  41   41   41     Si   14  --   2.05727365E+01  1.06631925E+01  1.22546940E+00  7.95399033E-01
  42   42   42     Si   14  --   2.03085065E+01  1.10826289E+01 -1.55032083E+00  8.00338094E-01
  43   43   43     Si   14  --   2.05994351E+01  1.06076920E+01  2.86145112E-01  7.95644195E-01
  44   44   44     Si   14  --   2.02819128E+01  1.05667330E+01 -4.86355662E-01  8.00190641E-01
  45   45   45     Si   14  --   2.04858841E+01  1.06024942E+01 -2.82732915E-01  7.97548677E-01
  46   46   46     Si   14  --   2.04886731E+01  1.05108122E+01 -5.60637843E-01  7.99102969E-01
  47   47   47     Si   14  --   2.05327662E+01  1.06803929E+01  1.78808239E-01  7.95619768E-01
  48   48   48     Si   14  --   2.04037987E+01  1.05943465E+01 -1.43769780E+00  8.01210594E-01
  49   49   49     Sr   38  --   1.08696897E+02  3.77430220E+01 -2.85583418E-02  8.33916425E+00
  50   50   50     Sr   38  --   1.09345312E+02  3.61030156E+01  1.99611964E-01  8.33360934E+00
  51   51   51     Sr   38  --   1.08782299E+02  3.49345822E+01 -4.25066242E-02  8.33835948E+00
  52   52   52     Sr   38  --   1.14189602E+02  5.15727822E+01 -2.28517005E+00  8.33762694E+00
  53   53   53     Cd   48  --   9.96803068E+01  4.49210674E+01 -3.91977399E-02  1.06129029E+01
  54   54   54     Cd   48  --   1.00323496E+02  4.51484939E+01  4.23217623E-01  1.06099215E+01
  55   55   55     Pb   82  --   1.55944291E+02  7.42361479E+01 -9.40091386E-01  1.45548678E+01
  56   56   56     Pb   82  --   1.63349735E+02  8.19166975E+01  8.25269364E+00  1.45756461E+01
  57   57   57     Pb   82  --   1.61396057E+02  7.55724244E+01  1.40261045E+00  1.45757326E+01
  58   58   58     Pb   82  --   1.53535536E+02  7.90199330E+01  2.29014014E-01  1.45515724E+01
  59   59   59     Pb   82  --   1.35768398E+02  7.60649834E+01 -2.78147135E-01  1.45204941E+01
  60   60   60     Pb   82  --   1.45241951E+02  7.40440777E+01 -5.39204246E-02  1.45132155E+01
------------------------------------------------------------------------------------------------
  Sum                            5.59132599E+03  1.18506869E+03  2.03830564E-11  4.23999999E+02
```

critic2 took 11.3 s, reading the grids included, with 16 threads (AMD EPYC).

The basins hold 424.000 of the cell's 424 valence electrons, and fill 828.55 of its 828.55 Å³. An atom's charge is the valence count that the calculation gives it, less the electrons N in its basin. Its radius is that of a sphere of the basin's volume.

| Site | Atoms | Fractional position | Valence | N | Charge (e) | Volume (Å³) | Radius (Å) |
| --- | --- | --- | --- | --- | --- | --- | --- |
| Sr1 | 1 | 0.009 0.002 0.750 | 10 | 8.339 | +1.661 | 16.11 | 1.57 |
| Sr2 | 1 | 0.994 0.999 0.249 | 10 | 8.334 | +1.666 | 16.20 | 1.57 |
| Sr3 | 1 | 0.490 0.003 0.751 | 10 | 8.338 | +1.662 | 16.12 | 1.57 |
| Sr4 | 1 | 0.321 0.341 0.756 | 10 | 8.338 | +1.662 | 16.92 | 1.59 |
| Cd1 | 1 | 0.178 0.671 0.740 | 12 | 10.613 | +1.387 | 14.77 | 1.52 |
| Cd2 | 1 | 0.826 0.337 0.263 | 12 | 10.610 | +1.390 | 14.87 | 1.53 |
| Si1 | 1 | 0.522 0.707 0.950 | 4 | 0.796 | +3.204 | 3.04 | 0.90 |
| Si2 | 1 | 0.869 0.713 0.956 | 4 | 0.802 | +3.198 | 3.03 | 0.90 |
| Si3 | 1 | 0.747 0.987 0.978 | 4 | 0.797 | +3.203 | 3.00 | 0.90 |
| Si4 | 1 | 0.250 0.010 0.016 | 4 | 0.795 | +3.205 | 2.99 | 0.89 |
| Si5 | 1 | 0.976 0.303 0.535 | 4 | 0.795 | +3.205 | 3.05 | 0.90 |
| Si6 | 1 | 0.635 0.291 0.525 | 4 | 0.800 | +3.200 | 3.01 | 0.90 |
| Si7 | 1 | 0.024 0.699 0.466 | 4 | 0.796 | +3.204 | 3.05 | 0.90 |
| Si8 | 1 | 0.366 0.712 0.479 | 4 | 0.800 | +3.200 | 3.01 | 0.90 |
| Si9 | 1 | 0.244 0.982 0.484 | 4 | 0.797 | +3.203 | 3.04 | 0.90 |
| Si10 | 1 | 0.755 0.023 0.521 | 4 | 0.799 | +3.201 | 3.04 | 0.90 |
| Si11 | 1 | 0.478 0.289 0.042 | 4 | 0.796 | +3.204 | 3.04 | 0.90 |
| Si12 | 1 | 0.133 0.287 0.041 | 4 | 0.801 | +3.199 | 3.02 | 0.90 |
| Pb1 | 1 | 0.309 0.345 0.408 | 16 | 14.555 | +1.445 | 23.11 | 1.77 |
| Pb2 | 1 | 0.186 0.654 0.070 | 16 | 14.576 | +1.424 | 24.21 | 1.79 |
| Pb3 | 1 | 0.818 0.348 0.929 | 16 | 14.576 | +1.424 | 23.92 | 1.79 |
| Pb4 | 1 | 0.686 0.655 0.594 | 16 | 14.552 | +1.448 | 22.75 | 1.76 |
| Pb5 | 1 | 0.524 0.002 0.247 | 16 | 14.521 | +1.479 | 20.12 | 1.69 |
| Pb6 | 1 | 0.677 0.658 0.240 | 16 | 14.513 | +1.487 | 21.52 | 1.73 |
| O1 | 1 | 0.183 0.620 0.423 | 6 | 7.649 | -1.649 | 16.70 | 1.59 |
| O2 | 1 | 0.819 0.383 0.579 | 6 | 7.647 | -1.647 | 16.57 | 1.58 |
| O3 | 1 | 0.355 0.614 0.872 | 6 | 7.517 | -1.517 | 15.73 | 1.55 |
| O4 | 1 | 0.768 0.096 0.891 | 6 | 7.539 | -1.539 | 14.91 | 1.53 |
| O5 | 1 | 0.003 0.624 0.882 | 6 | 7.488 | -1.488 | 16.06 | 1.57 |
| O6 | 1 | 0.646 0.379 0.121 | 6 | 7.491 | -1.491 | 15.32 | 1.54 |
| O7 | 1 | 0.006 0.738 0.620 | 6 | 7.526 | -1.526 | 14.96 | 1.53 |
| O8 | 1 | 0.501 0.385 0.590 | 6 | 7.526 | -1.526 | 16.31 | 1.57 |
| O9 | 1 | 0.070 0.860 0.433 | 6 | 7.656 | -1.656 | 15.88 | 1.56 |
| O10 | 1 | 0.930 0.144 0.570 | 6 | 7.656 | -1.656 | 15.73 | 1.55 |
| O11 | 1 | 0.880 0.874 0.929 | 6 | 7.657 | -1.657 | 14.62 | 1.52 |
| O12 | 1 | 0.236 0.937 0.863 | 6 | 7.566 | -1.566 | 15.22 | 1.54 |
| O13 | 1 | 0.618 0.261 0.370 | 6 | 7.498 | -1.498 | 14.83 | 1.52 |
| O14 | 1 | 0.500 0.265 0.891 | 6 | 7.576 | -1.576 | 16.38 | 1.58 |
| O15 | 1 | 0.895 0.736 0.108 | 6 | 7.547 | -1.547 | 15.74 | 1.55 |
| O16 | 1 | 0.224 0.902 0.104 | 6 | 7.524 | -1.524 | 14.81 | 1.52 |
| O17 | 1 | 0.761 0.059 0.132 | 6 | 7.533 | -1.533 | 15.04 | 1.53 |
| O18 | 1 | 0.620 0.135 0.562 | 6 | 7.658 | -1.658 | 15.45 | 1.54 |
| O19 | 1 | 0.680 0.626 0.904 | 6 | 7.654 | -1.654 | 17.02 | 1.60 |
| O20 | 1 | 0.322 0.372 0.091 | 6 | 7.655 | -1.655 | 17.15 | 1.60 |
| O21 | 1 | 0.859 0.596 0.391 | 6 | 7.498 | -1.498 | 15.89 | 1.56 |
| O22 | 1 | 0.260 0.088 0.394 | 6 | 7.544 | -1.544 | 15.51 | 1.55 |
| O23 | 1 | 0.499 0.617 0.411 | 6 | 7.498 | -1.498 | 15.95 | 1.56 |
| O24 | 1 | 0.143 0.404 0.608 | 6 | 7.522 | -1.522 | 16.22 | 1.57 |
| O25 | 1 | 0.499 0.733 0.102 | 6 | 7.523 | -1.523 | 15.43 | 1.54 |
| O26 | 1 | 0.999 0.375 0.116 | 6 | 7.488 | -1.488 | 16.16 | 1.57 |
| O27 | 1 | 0.572 0.870 0.924 | 6 | 7.652 | -1.652 | 14.65 | 1.52 |
| O28 | 1 | 0.427 0.125 0.065 | 6 | 7.647 | -1.647 | 14.64 | 1.52 |
| O29 | 1 | 0.380 0.871 0.448 | 6 | 7.655 | -1.655 | 15.41 | 1.54 |
| O30 | 1 | 0.744 0.946 0.367 | 6 | 7.538 | -1.538 | 15.13 | 1.53 |
| O31 | 1 | 0.105 0.266 0.890 | 6 | 7.575 | -1.575 | 16.17 | 1.57 |
| O32 | 1 | 0.992 0.263 0.380 | 6 | 7.524 | -1.524 | 14.90 | 1.53 |
| O33 | 1 | 0.389 0.739 0.632 | 6 | 7.525 | -1.525 | 14.98 | 1.53 |
| O34 | 1 | 0.733 0.917 0.610 | 6 | 7.559 | -1.559 | 15.57 | 1.55 |
| O35 | 1 | 0.258 0.063 0.636 | 6 | 7.592 | -1.592 | 15.78 | 1.56 |
| O36 | 1 | 0.120 0.125 0.067 | 6 | 7.658 | -1.658 | 14.78 | 1.52 |

For an error bar the charges were found again in r²SCAN with lighter settings: 500 eV, a 1×1×1 mesh, a grid of 100×120×128 points and no rVV10.

```
* Integrated atomic properties
# Integrable properties 1 to 4
# Id   cp   ncp   Name  Z   mult     Volume            Pop             Lap          electrons
  1    1    1      O    8   --   1.12632019E+02  9.66686100E+00 -1.58589623E+00  7.64406361E+00
  2    2    2      O    8   --   1.11764169E+02  9.92289612E+00 -7.18999994E+00  7.64185353E+00
  3    3    3      O    8   --   1.06066590E+02  9.45004743E+00  7.43265647E-01  7.51645918E+00
  4    4    4      O    8   --   1.00566817E+02  9.54819868E+00  2.00372744E+00  7.53590317E+00
  5    5    5      O    8   --   1.08135177E+02  9.54352349E+00  6.88160032E+00  7.48627041E+00
  6    6    6      O    8   --   1.03299981E+02  9.40592953E+00  2.87987795E-01  7.49016144E+00
  7    7    7      O    8   --   1.00618285E+02  9.43210560E+00  1.11674775E+00  7.51684365E+00
  8    8    8      O    8   --   1.09878556E+02  9.50876774E+00 -6.32286819E-01  7.52316285E+00
  9    9    9      O    8   --   1.07054100E+02  9.66140596E+00 -4.44355666E-01  7.65220129E+00
  10   10   10     O    8   --   1.06057457E+02  9.86125649E+00 -2.79087229E-01  7.65249870E+00
  11   11   11     O    8   --   9.86422554E+01  9.99451144E+00 -1.68869921E+00  7.65373906E+00
  12   12   12     O    8   --   1.02515457E+02  9.47220862E+00  1.79406153E+00  7.56275886E+00
  13   13   13     O    8   --   9.98258775E+01  9.46390922E+00  8.71705858E-01  7.49057076E+00
  14   14   14     O    8   --   1.10234028E+02  9.88365801E+00 -1.72777287E+00  7.56798908E+00
  15   15   15     O    8   --   1.05943024E+02  9.48479471E+00  1.78287870E+00  7.53895164E+00
  16   16   16     O    8   --   9.98681636E+01  9.49184341E+00 -5.01857514E+00  7.52059171E+00
  17   17   17     O    8   --   1.01356461E+02  9.81517333E+00  2.69108479E-01  7.52993559E+00
  18   18   18     O    8   --   1.04141937E+02  9.79232928E+00  2.24160836E+00  7.65446359E+00
  19   19   19     O    8   --   1.14740120E+02  9.73770920E+00  4.48456802E+00  7.65047485E+00
  20   20   20     O    8   --   1.15636336E+02  9.63319076E+00  1.63858888E-01  7.65055135E+00
  21   21   21     O    8   --   1.07216431E+02  9.53413373E+00 -8.30876447E-01  7.49880259E+00
  22   22   22     O    8   --   1.04541721E+02  9.50813775E+00  2.38268674E+00  7.54046980E+00
  23   23   23     O    8   --   1.07444273E+02  9.53292367E+00 -7.15721683E-01  7.49652330E+00
  24   24   24     O    8   --   1.09415653E+02  9.47396445E+00 -7.89786298E-02  7.52217311E+00
  25   25   25     O    8   --   1.03820506E+02  9.82015722E+00  2.09748451E+00  7.51534479E+00
  26   26   26     O    8   --   1.08796382E+02  9.71884687E+00  7.55408189E-01  7.48563396E+00
  27   27   27     O    8   --   9.88043342E+01  9.63518173E+00 -4.56402728E-01  7.64841222E+00
  28   28   28     O    8   --   9.87396739E+01  9.64773221E+00 -5.38509915E-01  7.64309083E+00
  29   29   29     O    8   --   1.03906933E+02  9.66241981E+00  2.15617278E-01  7.65146542E+00
  30   30   30     O    8   --   1.01975487E+02  9.48671384E+00  1.09165516E-01  7.53580938E+00
  31   31   31     O    8   --   1.08871288E+02  9.56254527E+00  4.55133474E-01  7.56626363E+00
  32   32   32     O    8   --   1.00242056E+02  9.46757633E+00 -5.71964406E-01  7.51553532E+00
  33   33   33     O    8   --   1.00771272E+02  9.60705524E+00  2.24534899E+00  7.51713944E+00
  34   34   34     O    8   --   1.04976415E+02  9.60292746E+00  1.39780473E+00  7.55530011E+00
  35   35   35     O    8   --   1.06260400E+02  9.52568737E+00 -5.25107211E-02  7.58874386E+00
  36   36   36     O    8   --   9.97228776E+01  9.68774856E+00 -6.23336597E-01  7.65479546E+00
  37   37   37     Si   14  --   2.07654983E+01  1.05143141E+01  4.00075718E-01  8.06104226E-01
  38   38   38     Si   14  --   2.07268718E+01  1.04783841E+01  3.13594331E+00  8.12079617E-01
  39   39   39     Si   14  --   2.06271178E+01  1.04802516E+01 -8.21239842E-01  8.08801304E-01
  40   40   40     Si   14  --   2.05733911E+01  1.21000764E+01  3.23394421E+00  8.09039674E-01
  41   41   41     Si   14  --   2.08376644E+01  1.02359884E+01  1.28733544E-01  8.05993753E-01
  42   42   42     Si   14  --   2.06415050E+01  1.06020843E+01 -2.07252165E-01  8.12255936E-01
  43   43   43     Si   14  --   2.08776796E+01  1.03537857E+01  5.22263880E-01  8.06535346E-01
  44   44   44     Si   14  --   2.06257522E+01  1.03331879E+01 -2.26526126E-01  8.11641055E-01
  45   45   45     Si   14  --   2.08822286E+01  1.06201593E+01 -4.48250758E-02  8.11224942E-01
  46   46   46     Si   14  --   2.08674747E+01  1.04398748E+01  6.64749038E-01  8.12028783E-01
  47   47   47     Si   14  --   2.07797530E+01  1.04290698E+01  3.44815358E-01  8.06031423E-01
  48   48   48     Si   14  --   2.06955764E+01  1.04255241E+01 -5.35016360E-01  8.11980978E-01
  49   49   49     Sr   38  --   1.08770085E+02  3.72613058E+01 -7.38188151E-02  8.33836989E+00
  50   50   50     Sr   38  --   1.09451626E+02  3.48035418E+01 -3.80111506E-01  8.33391291E+00
  51   51   51     Sr   38  --   1.08844648E+02  3.78030600E+01 -2.16648555E+00  8.33733286E+00
  52   52   52     Sr   38  --   1.14489425E+02  4.48833847E+01 -2.12334740E+00  8.33849780E+00
  53   53   53     Cd   48  --   9.98423238E+01  4.46163412E+01 -3.07550899E-01  1.06134047E+01
  54   54   54     Cd   48  --   1.00456981E+02  4.38283195E+01 -2.90831242E-01  1.06089760E+01
  55   55   55     Pb   82  --   1.56134282E+02  8.01707859E+01 -4.02450266E+00  1.45588054E+01
  56   56   56     Pb   82  --   1.63571890E+02  7.36879063E+01  1.88598781E+00  1.45795178E+01
  57   57   57     Pb   82  --   1.61635252E+02  8.96887592E+01  1.33381967E+00  1.45795043E+01
  58   58   58     Pb   82  --   1.53637095E+02  7.64923740E+01 -9.14270766E+00  1.45553515E+01
  59   59   59     Pb   82  --   1.35623488E+02  7.36671165E+01 -7.40737868E-01  1.45154684E+01
  60   60   60     Pb   82  --   1.45485871E+02  7.83204630E+01 -4.30173362E-01  1.45122062E+01
------------------------------------------------------------------------------------------------
  Sum                            5.59132599E+03  1.18848013E+03 -3.61993768E-12  4.24000012E+02
```

critic2 took 4.1 s, reading the grids included, with 16 threads (AMD EPYC).

Then they were found with those settings in the hybrid HSE06.

```
       N       E                     dE             d eps       ncg     rms          rms(c)
DAV:   1    -0.537693807687E+03   -0.53769E+03   -0.17902E+01   672   0.323E+01    0.781E+00
DAV:   2    -0.537594595885E+03    0.99212E-01   -0.86777E-01   816   0.591E+00    0.982E+00
DAV:   3    -0.537450184960E+03    0.14441E+00   -0.20140E-01   816   0.412E+00    0.865E+00
DAV:   4    -0.537400545066E+03    0.49640E-01   -0.91319E-02   848   0.242E+00    0.705E+00
DAV:   5    -0.537382911074E+03    0.17634E-01   -0.26104E-02   528   0.133E+00    0.540E+00
DAV:   6    -0.537376144557E+03    0.67665E-02   -0.11673E-02   576   0.765E-01    0.422E+00
DAV:   7    -0.537373522703E+03    0.26219E-02   -0.41431E-03   416   0.460E-01    0.322E+00
DAV:   8    -0.537372424434E+03    0.10983E-02   -0.16882E-03   336   0.297E-01    0.246E+00
DAV:   9    -0.537371971565E+03    0.45287E-03   -0.10578E-03   288   0.238E-01    0.187E+00
DAV:  10    -0.537371785470E+03    0.18610E-03   -0.75605E-04   288   0.187E-01    0.142E+00
DAV:  11    -0.537371730180E+03    0.55290E-04   -0.63372E-04   288   0.149E-01    0.108E+00
DAV:  12    -0.537371727277E+03    0.29032E-05   -0.45523E-04   288   0.134E-01    0.827E-01
DAV:  13    -0.537371734258E+03   -0.69808E-05   -0.31812E-04   288   0.121E-01    0.635E-01
DAV:  14    -0.537371748470E+03   -0.14213E-04   -0.24157E-04   288   0.939E-02
   1 F= -.53737175E+03 E0= -.53737175E+03  d E =-.208769E-55
```

```
* Integrated atomic properties
# Integrable properties 1 to 4
# Id   cp   ncp   Name  Z   mult     Volume            Pop             Lap          electrons
  1    1    1      O    8   --   1.12863026E+02  9.66335103E+00 -2.03148163E+00  7.64107842E+00
  2    2    2      O    8   --   1.11984388E+02  9.91928653E+00 -5.37857237E+00  7.63871819E+00
  3    3    3      O    8   --   1.06335652E+02  9.45555013E+00  6.21582139E-01  7.52173392E+00
  4    4    4      O    8   --   1.00828207E+02  9.55190262E+00  7.75529179E-01  7.53915505E+00
  5    5    5      O    8   --   1.08722024E+02  9.55310871E+00  6.80061032E+00  7.49568834E+00
  6    6    6      O    8   --   1.03966642E+02  9.41678431E+00  2.72199582E-01  7.50078052E+00
  7    7    7      O    8   --   1.00910142E+02  9.43638560E+00  1.23050969E+00  7.52079028E+00
  8    8    8      O    8   --   1.10378087E+02  9.51772711E+00 -6.83227715E-01  7.53186170E+00
  9    9    9      O    8   --   1.07049645E+02  9.65579458E+00 -4.40007999E-01  7.64675457E+00
  10   10   10     O    8   --   1.06042575E+02  9.85531149E+00 -3.01458689E-01  7.64666888E+00
  11   11   11     O    8   --   9.86077561E+01  9.98865569E+00 -1.68286954E+00  7.64806385E+00
  12   12   12     O    8   --   1.02585808E+02  9.47311975E+00  1.80024293E+00  7.56321807E+00
  13   13   13     O    8   --   1.00425320E+02  9.47266446E+00  1.55463939E+00  7.49901211E+00
  14   14   14     O    8   --   1.10453728E+02  9.88691132E+00 -1.49994061E+00  7.57100023E+00
  15   15   15     O    8   --   1.06586514E+02  9.49397292E+00  1.74523189E+00  7.54772093E+00
  16   16   16     O    8   --   1.00313392E+02  9.49871738E+00 -4.81978790E+00  7.52701479E+00
  17   17   17     O    8   --   1.01707172E+02  9.82056781E+00  2.54692441E-01  7.53502322E+00
  18   18   18     O    8   --   1.04152517E+02  9.78678739E+00  2.15560278E+00  7.64898272E+00
  19   19   19     O    8   --   1.14973235E+02  9.73433908E+00  6.57838112E+00  7.64753741E+00
  20   20   20     O    8   --   1.15883047E+02  9.62986505E+00  1.50815439E+00  7.64768965E+00
  21   21   21     O    8   --   1.07881201E+02  9.54471104E+00 -8.60620080E-01  7.50922524E+00
  22   22   22     O    8   --   1.04993397E+02  9.51510952E+00  1.92305846E+00  7.54703933E+00
  23   23   23     O    8   --   1.08343778E+02  9.54687752E+00 -1.04382373E+00  7.51028337E+00
  24   24   24     O    8   --   1.09751795E+02  9.47986852E+00 -1.73792712E-02  7.52801165E+00
  25   25   25     O    8   --   1.04727707E+02  9.83258088E+00  2.05298666E+00  7.52768562E+00
  26   26   26     O    8   --   1.09391460E+02  9.72846523E+00  7.52911822E-01  7.49515355E+00
  27   27   27     O    8   --   9.87938209E+01  9.62956971E+00 -4.68626666E-01  7.64284485E+00
  28   28   28     O    8   --   9.88719484E+01  9.64424700E+00 -5.26108516E-01  7.63966630E+00
  29   29   29     O    8   --   1.04048680E+02  9.65847649E+00  2.91992027E-01  7.64764315E+00
  30   30   30     O    8   --   1.02497796E+02  9.49497055E+00  1.25623614E-02  7.54353672E+00
  31   31   31     O    8   --   1.09163166E+02  9.56685597E+00 -7.43310028E-01  7.57018821E+00
  32   32   32     O    8   --   1.00529402E+02  9.47184360E+00 -1.01121047E-01  7.51948615E+00
  33   33   33     O    8   --   1.01077880E+02  9.61161173E+00  2.38168673E+00  7.52135612E+00
  34   34   34     O    8   --   1.05214586E+02  9.60665282E+00  1.28426698E+00  7.55843453E+00
  35   35   35     O    8   --   1.06206185E+02  9.52557836E+00 -1.58831638E-02  7.58798996E+00
  36   36   36     O    8   --   9.96875234E+01  9.68213134E+00 -6.72588992E-01  7.64925428E+00
  37   37   37     Si   14  --   2.10035989E+01  1.05308493E+01  4.01239217E-01  8.22369687E-01
  38   38   38     Si   14  --   2.09661576E+01  1.04950580E+01  3.36823709E+00  8.28523398E-01
  39   39   39     Si   14  --   2.08535209E+01  1.04964993E+01 -8.22825970E-01  8.24774359E-01
  40   40   40     Si   14  --   2.07998629E+01  1.21163462E+01  3.07364766E+00  8.24999769E-01
  41   41   41     Si   14  --   2.10754032E+01  1.02524677E+01  1.37602999E-01  8.22228284E-01
  42   42   42     Si   14  --   2.08786956E+01  1.06186681E+01 -2.01822587E-01  8.28573055E-01
  43   43   43     Si   14  --   2.11145643E+01  1.03702992E+01  5.29208602E-01  8.22799566E-01
  44   44   44     Si   14  --   2.08630200E+01  1.03497881E+01 -2.24275044E-01  8.27980828E-01
  45   45   45     Si   14  --   2.11187710E+01  1.06366666E+01 -9.89201808E-02  8.27472749E-01
  46   46   46     Si   14  --   2.11014969E+01  1.04563420E+01  6.47533429E-01  8.28235070E-01
  47   47   47     Si   14  --   2.10186389E+01  1.04456802E+01  3.43580934E-01  8.22386427E-01
  48   48   48     Si   14  --   2.09367373E+01  1.04422357E+01 -4.84996268E-01  8.28464148E-01
  49   49   49     Sr   38  --   1.08629233E+02  3.72527349E+01 -8.31787604E-02  8.32966783E+00
  50   50   50     Sr   38  --   1.09307521E+02  3.47951046E+01 -3.80477552E-01  8.32557742E+00
  51   51   51     Sr   38  --   1.08701769E+02  3.77944186E+01 -2.14813544E+00  8.32858453E+00
  52   52   52     Sr   38  --   1.14349072E+02  4.48755013E+01 -2.15955198E+00  8.33086933E+00
  53   53   53     Cd   48  --   9.90590360E+01  4.46006701E+01 -3.35435065E-01  1.05982378E+01
  54   54   54     Cd   48  --   9.96422380E+01  4.38123106E+01 -2.58343516E-01  1.05935150E+01
  55   55   55     Pb   82  --   1.54173844E+02  8.01298284E+01 -4.97121060E+00  1.45192042E+01
  56   56   56     Pb   82  --   1.61644963E+02  7.36485921E+01  1.53328278E+00  1.45413789E+01
  57   57   57     Pb   82  --   1.59692526E+02  8.96479267E+01  1.92189224E-01  1.45408204E+01
  58   58   58     Pb   82  --   1.51642357E+02  7.64508446E+01 -9.32282037E+00  1.45149767E+01
  59   59   59     Pb   82  --   1.33665117E+02  7.36294960E+01 -7.44228912E-01  1.44782560E+01
  60   60   60     Pb   82  --   1.43138647E+02  7.82807119E+01 -7.00332630E-01  1.44738251E+01
------------------------------------------------------------------------------------------------
  Sum                            5.59132599E+03  1.18847939E+03 -5.17552667E-12  4.24000012E+02
```

The error bar is the root of the sum of the squares of the two changes in each element's mean. It covers the settings and the choice between these two functionals, and not the choice of how to divide space.

| Element | First run (e) | Lighter settings (e) | HSE06 (e) | ± |
| --- | --- | --- | --- | --- |
| Sr | +1.663 | +1.663 | +1.671 | 0.008 |
| Cd | +1.389 | +1.389 | +1.404 | 0.015 |
| Si | +3.202 | +3.191 | +3.174 | 0.020 |
| Pb | +1.451 | +1.450 | +1.489 | 0.039 |
| O | -1.571 | -1.567 | -1.570 | 0.005 |

Hirshfeld's rule divides space otherwise. It shares the density at each point among the atoms in proportion to their free, neutral densities, and usually gives smaller charges. Here it was applied to the smooth valence density of the first run.

```
* Integrated atomic properties
# Integrable properties 1 to 4
# Id   cp   ncp   Name  Z   mult     Volume            Pop             Lap          electrons
  1    1    1      O    8   --   6.05519856E+01  8.26143804E+00 -2.99028035E+00  6.25799844E+00
  2    2    2      O    8   --   6.01686171E+01  8.28013259E+00 -2.99936023E+00  6.25560427E+00
  3    3    3      O    8   --   5.73945902E+01  8.30621559E+00 -2.72250439E+00  6.32731593E+00
  4    4    4      O    8   --   5.56976218E+01  8.31470040E+00 -2.83549697E+00  6.32192539E+00
  5    5    5      O    8   --   6.03445590E+01  8.34094993E+00 -2.60272761E+00  6.32639397E+00
  6    6    6      O    8   --   5.72704414E+01  8.31299574E+00 -2.67007145E+00  6.32502797E+00
  7    7    7      O    8   --   5.67586362E+01  8.37684961E+00 -2.70195719E+00  6.34120351E+00
  8    8    8      O    8   --   5.96895386E+01  8.34282036E+00 -2.71533520E+00  6.34054966E+00
  9    9    9      O    8   --   5.56503080E+01  8.27232039E+00 -3.17135581E+00  6.23787988E+00
  10   10   10     O    8   --   5.48712636E+01  8.25709830E+00 -3.20200143E+00  6.22837629E+00
  11   11   11     O    8   --   5.28172781E+01  8.23556335E+00 -3.18198543E+00  6.22956895E+00
  12   12   12     O    8   --   5.69568674E+01  8.45743842E+00 -2.77870741E+00  6.34373195E+00
  13   13   13     O    8   --   5.69924221E+01  8.35388904E+00 -2.64723328E+00  6.33245750E+00
  14   14   14     O    8   --   5.88759243E+01  8.37809491E+00 -2.79774178E+00  6.36231777E+00
  15   15   15     O    8   --   5.87927924E+01  8.36129510E+00 -2.73052388E+00  6.35771859E+00
  16   16   16     O    8   --   5.60135681E+01  8.33363726E+00 -2.76676235E+00  6.33045321E+00
  17   17   17     O    8   --   5.69864268E+01  8.33043324E+00 -2.72132191E+00  6.33464010E+00
  18   18   18     O    8   --   5.43547187E+01  8.23612547E+00 -3.16943612E+00  6.23131946E+00
  19   19   19     O    8   --   6.01745307E+01  8.29331764E+00 -3.04622470E+00  6.25255000E+00
  20   20   20     O    8   --   6.11215681E+01  8.25735841E+00 -3.02388678E+00  6.25470948E+00
  21   21   21     O    8   --   5.88202102E+01  8.36434432E+00 -2.65559333E+00  6.33315420E+00
  22   22   22     O    8   --   5.74674407E+01  8.36954879E+00 -2.77521197E+00  6.34063978E+00
  23   23   23     O    8   --   5.98067175E+01  8.44366560E+00 -2.67613568E+00  6.33592250E+00
  24   24   24     O    8   --   5.91162994E+01  8.38912183E+00 -2.70871042E+00  6.33724951E+00
  25   25   25     O    8   --   5.78123851E+01  8.34696418E+00 -2.70810354E+00  6.34760447E+00
  26   26   26     O    8   --   6.08659469E+01  8.35466048E+00 -2.58803419E+00  6.33123578E+00
  27   27   27     O    8   --   5.33759946E+01  8.28475904E+00 -3.15984628E+00  6.23773938E+00
  28   28   28     O    8   --   5.33377974E+01  8.25309619E+00 -3.13609109E+00  6.23844429E+00
  29   29   29     O    8   --   5.50727220E+01  8.23776643E+00 -3.11499499E+00  6.24143846E+00
  30   30   30     O    8   --   5.71128371E+01  8.36712549E+00 -2.76320760E+00  6.34113842E+00
  31   31   31     O    8   --   5.88354497E+01  8.34412038E+00 -2.79323655E+00  6.35915031E+00
  32   32   32     O    8   --   5.67284932E+01  8.46946541E+00 -2.70999721E+00  6.34246782E+00
  33   33   33     O    8   --   5.68745237E+01  8.37093664E+00 -2.69183853E+00  6.33966381E+00
  34   34   34     O    8   --   5.73378969E+01  8.37670833E+00 -2.82463587E+00  6.33696856E+00
  35   35   35     O    8   --   5.76997459E+01  8.45672405E+00 -2.87649764E+00  6.35105276E+00
  36   36   36     O    8   --   5.31901455E+01  8.26744052E+00 -3.18449519E+00  6.23174466E+00
  37   37   37     Si   14  --   1.09251162E+02  1.43692241E+01  5.56543682E+00  3.61112724E+00
  38   38   38     Si   14  --   1.07055500E+02  1.35415351E+01  5.57030701E+00  3.63112755E+00
  39   39   39     Si   14  --   1.01532911E+02  1.32831651E+01  5.51518110E+00  3.60728888E+00
  40   40   40     Si   14  --   1.01813600E+02  1.33471697E+01  5.52628141E+00  3.61110550E+00
  41   41   41     Si   14  --   1.10534707E+02  1.34353602E+01  5.58357657E+00  3.60511363E+00
  42   42   42     Si   14  --   1.06765845E+02  1.38737278E+01  5.57375492E+00  3.62943093E+00
  43   43   43     Si   14  --   1.12221233E+02  1.33897285E+01  5.60840595E+00  3.61432496E+00
  44   44   44     Si   14  --   1.08303030E+02  1.33656196E+01  5.59559860E+00  3.63749142E+00
  45   45   45     Si   14  --   1.05067911E+02  1.33650772E+01  5.46974953E+00  3.60193365E+00
  46   46   46     Si   14  --   1.04566064E+02  1.32763170E+01  5.49290003E+00  3.60580850E+00
  47   47   47     Si   14  --   1.10593348E+02  1.34573269E+01  5.53473298E+00  3.61142075E+00
  48   48   48     Si   14  --   1.07660059E+02  1.33787769E+01  5.51210477E+00  3.62496961E+00
  49   49   49     Sr   38  --   1.81923938E+02  3.90302009E+01  4.25359916E+00  9.60960890E+00
  50   50   50     Sr   38  --   1.86430103E+02  3.74263849E+01  4.41028414E+00  9.63849403E+00
  51   51   51     Sr   38  --   1.81791881E+02  3.62214937E+01  4.25826962E+00  9.60841326E+00
  52   52   52     Sr   38  --   2.06213943E+02  5.28484182E+01  4.19140442E+00  9.60066204E+00
  53   53   53     Cd   48  --   1.41485084E+02  4.56953656E+01  1.93564768E+00  1.14082307E+01
  54   54   54     Cd   48  --   1.44528579E+02  4.59528026E+01  2.09600677E+00  1.14322462E+01
  55   55   55     Pb   82  --   2.02757283E+02  7.50360364E+01  2.42538814E+00  1.53591624E+01
  56   56   56     Pb   82  --   2.08561869E+02  8.27177593E+01  2.40426845E+00  1.53807652E+01
  57   57   57     Pb   82  --   2.04294408E+02  7.63571031E+01  2.33610066E+00  1.53651779E+01
  58   58   58     Pb   82  --   1.99176298E+02  7.98137285E+01  2.41997773E+00  1.53495205E+01
  59   59   59     Pb   82  --   1.82566301E+02  7.69514760E+01  2.77375426E+00  1.54104535E+01
  60   60   60     Pb   82  --   2.01292669E+02  7.49357698E+01  2.78881361E+00  1.54087643E+01
------------------------------------------------------------------------------------------------
  Sum                            5.59132599E+03  1.18506869E+03  1.09474296E-09  4.23999999E+02
```

critic2 took 22.3 s, reading the grids included, with 16 threads (AMD EPYC).

| Element | Valence | Mean N | Hirshfeld charge (e) | Bader charge (e) |
| --- | --- | --- | --- | --- |
| Sr | 10 | 9.614 | +0.386 | +1.663 |
| Cd | 12 | 11.420 | +0.580 | +1.389 |
| Si | 4 | 3.616 | +0.384 | +3.202 |
| Pb | 16 | 15.379 | +0.621 | +1.451 |
| O | 6 | 6.307 | -0.307 | -1.571 |

The nominal charges are oxidation states that were assumed with the composition, and not calculated, so they need not be this structure's. Against them the mean Bader charges are Sr +1.66 for +2 (83%), Cd +1.39 for +2 (69%), Si +3.20 for +4 (80%), Pb +1.45 for +2 (73%) and O -1.57 for -2 (79%).

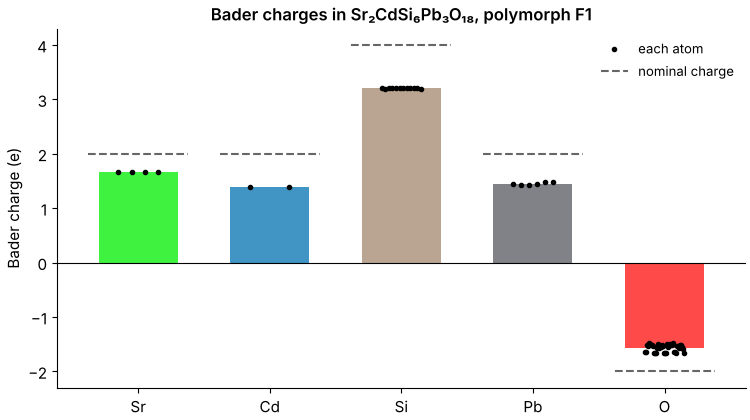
Ordering F1-7 (P1). The Bader charge of each atom (dots) and each element's mean (bars), with the assumed nominal charges (dashed).

Neighbours are pairs with no third atom in the sphere that they span, and within 1.2 times either atom's nearest distance, with each distance scaled by the two covalent radii. A contact with under a fifth of the density of the densest one between the same elements is left out, as is one whose line dips twice. Along each pair's straight line the density of all electrons was interpolated, and its least value found. That lies close to the bond critical point of an unbent bond. It is low where closed shells touch, and higher where electrons are shared. Its place divides the distance into two radii.

| Pair | Distance (Å) | In the cell | Least density (e/Å³) | First radius (Å) | Second radius (Å) |
| --- | --- | --- | --- | --- | --- |
| Si4–O12 | 1.592 | 1 | 1.185 | 0.67 | 0.92 |
| Si9–O35 | 1.599 | 1 | 1.164 | 0.67 | 0.93 |
| Si3–O17 | 1.601 | 1 | 1.160 | 0.67 | 0.93 |
| Si4–O16 | 1.602 | 1 | 1.143 | 0.67 | 0.93 |
| Si3–O4 | 1.603 | 1 | 1.141 | 0.67 | 0.93 |
| Si6–O8 | 1.603 | 1 | 1.157 | 0.67 | 0.93 |
| Si10–O34 | 1.603 | 1 | 1.146 | 0.67 | 0.93 |
| Si9–O22 | 1.605 | 1 | 1.140 | 0.67 | 0.93 |
| Si10–O30 | 1.606 | 1 | 1.144 | 0.67 | 0.93 |
| Si2–O5 | 1.608 | 1 | 1.139 | 0.68 | 0.93 |
| Si5–O24 | 1.608 | 1 | 1.143 | 0.68 | 0.93 |
| Si11–O14 | 1.608 | 1 | 1.140 | 0.68 | 0.93 |
| Si8–O23 | 1.609 | 1 | 1.137 | 0.68 | 0.93 |
| Si1–O3 | 1.610 | 1 | 1.130 | 0.68 | 0.93 |
| Si12–O26 | 1.610 | 1 | 1.132 | 0.68 | 0.93 |
| Si1–O25 | 1.611 | 1 | 1.128 | 0.68 | 0.93 |
| Si12–O31 | 1.611 | 1 | 1.133 | 0.68 | 0.93 |
| Si8–O33 | 1.612 | 1 | 1.131 | 0.68 | 0.93 |
| Si2–O15 | 1.613 | 1 | 1.124 | 0.68 | 0.94 |
| Si7–O21 | 1.613 | 1 | 1.127 | 0.68 | 0.94 |
| Si7–O7 | 1.615 | 1 | 1.121 | 0.68 | 0.94 |
| Si6–O13 | 1.617 | 1 | 1.115 | 0.68 | 0.94 |
| Si5–O32 | 1.618 | 1 | 1.114 | 0.68 | 0.94 |
| Si11–O6 | 1.618 | 1 | 1.109 | 0.68 | 0.94 |
| Si7–O1 | 1.654 | 1 | 0.989 | 0.68 | 0.98 |
| Si8–O29 | 1.654 | 1 | 0.987 | 0.68 | 0.98 |
| Si5–O2 | 1.655 | 1 | 0.988 | 0.68 | 0.98 |
| Si6–O2 | 1.655 | 1 | 0.991 | 0.68 | 0.98 |
| Si8–O1 | 1.655 | 1 | 0.990 | 0.68 | 0.98 |
| Si12–O36 | 1.657 | 1 | 0.980 | 0.68 | 0.98 |
| Si2–O11 | 1.659 | 1 | 0.972 | 0.68 | 0.98 |
| Si6–O18 | 1.659 | 1 | 0.976 | 0.68 | 0.98 |
| Si11–O28 | 1.660 | 1 | 0.971 | 0.68 | 0.98 |
| Si1–O27 | 1.661 | 1 | 0.969 | 0.68 | 0.98 |
| Si1–O19 | 1.663 | 1 | 0.970 | 0.68 | 0.98 |
| Si11–O20 | 1.664 | 1 | 0.967 | 0.68 | 0.98 |
| Si12–O20 | 1.668 | 1 | 0.956 | 0.68 | 0.98 |
| Si2–O19 | 1.669 | 1 | 0.954 | 0.68 | 0.98 |
| Si3–O27 | 1.671 | 1 | 0.945 | 0.69 | 0.99 |
| Si3–O11 | 1.671 | 1 | 0.945 | 0.69 | 0.99 |
| Si4–O28 | 1.672 | 1 | 0.941 | 0.69 | 0.99 |
| Si7–O9 | 1.675 | 1 | 0.941 | 0.69 | 0.99 |
| Si4–O36 | 1.676 | 1 | 0.931 | 0.69 | 0.99 |
| Si9–O29 | 1.677 | 1 | 0.929 | 0.69 | 0.99 |
| Si10–O18 | 1.677 | 1 | 0.931 | 0.69 | 0.99 |
| Si5–O10 | 1.679 | 1 | 0.930 | 0.69 | 0.99 |
| Si10–O10 | 1.680 | 1 | 0.927 | 0.69 | 0.99 |
| Si9–O9 | 1.688 | 1 | 0.908 | 0.69 | 1.00 |
| Cd2–O26 | 2.228 | 1 | 0.429 | 1.16 | 1.07 |
| Cd1–O5 | 2.235 | 1 | 0.423 | 1.16 | 1.07 |
| Cd2–O32 | 2.241 | 1 | 0.422 | 1.17 | 1.08 |
| Cd1–O33 | 2.243 | 1 | 0.420 | 1.17 | 1.08 |
| Cd1–O7 | 2.246 | 1 | 0.417 | 1.17 | 1.08 |
| Cd2–O13 | 2.251 | 1 | 0.412 | 1.17 | 1.08 |
| Cd1–O3 | 2.322 | 1 | 0.347 | 1.21 | 1.11 |
| Cd2–O6 | 2.323 | 1 | 0.344 | 1.21 | 1.12 |
| Cd2–O21 | 2.428 | 1 | 0.273 | 1.26 | 1.17 |
| Cd1–O12 | 2.470 | 1 | 0.249 | 1.28 | 1.19 |
| Cd1–O24 | 2.506 | 1 | 0.230 | 1.30 | 1.20 |
| Cd2–O17 | 2.590 | 1 | 0.191 | 1.35 | 1.24 |
| Pb2–O16 | 2.273 | 1 | 0.472 | 1.20 | 1.07 |
| Pb3–O4 | 2.303 | 1 | 0.441 | 1.22 | 1.08 |
| Pb1–O22 | 2.396 | 1 | 0.359 | 1.27 | 1.13 |
| Pb4–O23 | 2.427 | 1 | 0.352 | 1.29 | 1.14 |
| Pb5–O13 | 2.433 | 1 | 0.342 | 1.29 | 1.14 |
| Pb4–O34 | 2.435 | 1 | 0.330 | 1.29 | 1.14 |
| Pb5–O17 | 2.435 | 1 | 0.338 | 1.29 | 1.14 |
| Pb1–O8 | 2.444 | 1 | 0.339 | 1.30 | 1.15 |
| Pb3–O26 | 2.461 | 1 | 0.329 | 1.30 | 1.16 |
| Pb6–O25 | 2.467 | 1 | 0.316 | 1.31 | 1.16 |
| Pb2–O5 | 2.470 | 1 | 0.323 | 1.31 | 1.16 |
| Pb6–O23 | 2.470 | 1 | 0.312 | 1.31 | 1.16 |
| Pb6–O15 | 2.491 | 1 | 0.302 | 1.32 | 1.17 |
| Pb5–O30 | 2.497 | 1 | 0.298 | 1.32 | 1.17 |
| Pb6–O21 | 2.514 | 1 | 0.287 | 1.33 | 1.18 |
| Pb3–O6 | 2.521 | 1 | 0.289 | 1.34 | 1.18 |
| Pb2–O3 | 2.555 | 1 | 0.269 | 1.35 | 1.20 |
| Pb1–O24 | 2.559 | 1 | 0.269 | 1.33 | 1.23 |
| Pb5–O25 | 2.568 | 1 | 0.260 | 1.36 | 1.21 |
| Pb6–O6 | 2.571 | 1 | 0.255 | 1.36 | 1.21 |
| Pb2–O25 | 2.603 | 1 | 0.243 | 1.38 | 1.22 |
| Pb4–O21 | 2.618 | 1 | 0.238 | 1.36 | 1.26 |
| Pb1–O32 | 2.642 | 1 | 0.227 | 1.40 | 1.24 |
| Pb3–O14 | 2.651 | 1 | 0.222 | 1.41 | 1.25 |
| Pb6–O30 | 2.658 | 1 | 0.214 | 1.41 | 1.25 |
| Pb4–O7 | 2.661 | 1 | 0.219 | 1.41 | 1.25 |
| Pb3–O31 | 2.675 | 1 | 0.212 | 1.42 | 1.26 |
| Pb2–O15 | 2.704 | 1 | 0.199 | 1.43 | 1.27 |
| Pb4–O33 | 2.760 | 1 | 0.179 | 1.46 | 1.30 |
| Pb4–O8 | 2.783 | 1 | 0.175 | 1.47 | 1.31 |
| Pb5–O28 | 2.787 | 1 | 0.158 | 1.48 | 1.31 |
| Pb1–O23 | 2.817 | 1 | 0.164 | 1.49 | 1.32 |
| Pb5–O16 | 2.825 | 1 | 0.159 | 1.50 | 1.33 |
| Pb5–O22 | 2.841 | 1 | 0.155 | 1.51 | 1.34 |
| Pb1–O13 | 2.854 | 1 | 0.149 | 1.51 | 1.34 |
| Sr4–O14 | 2.448 | 1 | 0.272 | 1.27 | 1.18 |
| Sr4–O8 | 2.455 | 1 | 0.264 | 1.28 | 1.18 |
| Sr3–O33 | 2.472 | 1 | 0.261 | 1.29 | 1.19 |
| Sr4–O31 | 2.472 | 1 | 0.257 | 1.29 | 1.19 |
| Sr4–O24 | 2.473 | 1 | 0.256 | 1.29 | 1.19 |
| Sr1–O35 | 2.510 | 1 | 0.237 | 1.31 | 1.20 |
| Sr1–O7 | 2.510 | 1 | 0.238 | 1.31 | 1.20 |
| Sr4–O3 | 2.510 | 1 | 0.234 | 1.31 | 1.20 |
| Sr3–O14 | 2.516 | 1 | 0.236 | 1.31 | 1.21 |
| Sr2–O32 | 2.519 | 1 | 0.233 | 1.31 | 1.21 |
| Sr2–O15 | 2.522 | 1 | 0.231 | 1.31 | 1.21 |
| Sr2–O30 | 2.527 | 1 | 0.227 | 1.31 | 1.21 |
| Sr1–O31 | 2.528 | 1 | 0.229 | 1.31 | 1.21 |
| Sr1–O12 | 2.541 | 1 | 0.221 | 1.32 | 1.22 |
| Sr3–O12 | 2.546 | 1 | 0.218 | 1.32 | 1.22 |
| Sr3–O35 | 2.561 | 1 | 0.213 | 1.33 | 1.23 |
| Sr4–O35 | 2.563 | 1 | 0.208 | 1.33 | 1.23 |
| Sr2–O17 | 2.583 | 1 | 0.200 | 1.34 | 1.24 |
| Sr2–O22 | 2.590 | 1 | 0.201 | 1.35 | 1.24 |
| Sr2–O16 | 2.621 | 1 | 0.186 | 1.36 | 1.26 |
| Sr1–O34 | 2.630 | 1 | 0.184 | 1.37 | 1.26 |
| Sr3–O4 | 2.659 | 1 | 0.172 | 1.38 | 1.28 |
| Sr1–O4 | 2.665 | 1 | 0.169 | 1.39 | 1.28 |
| Sr3–O34 | 2.665 | 1 | 0.170 | 1.39 | 1.28 |
| Sr3–O27 | 2.726 | 1 | 0.137 | 1.42 | 1.31 |
| Sr1–O11 | 2.732 | 1 | 0.135 | 1.42 | 1.31 |
| Sr2–O36 | 2.749 | 1 | 0.130 | 1.43 | 1.32 |
| Sr1–O10 | 2.836 | 1 | 0.107 | 1.47 | 1.36 |
| Sr2–O9 | 2.847 | 1 | 0.104 | 1.48 | 1.37 |
| Sr3–O18 | 2.865 | 1 | 0.100 | 1.49 | 1.38 |

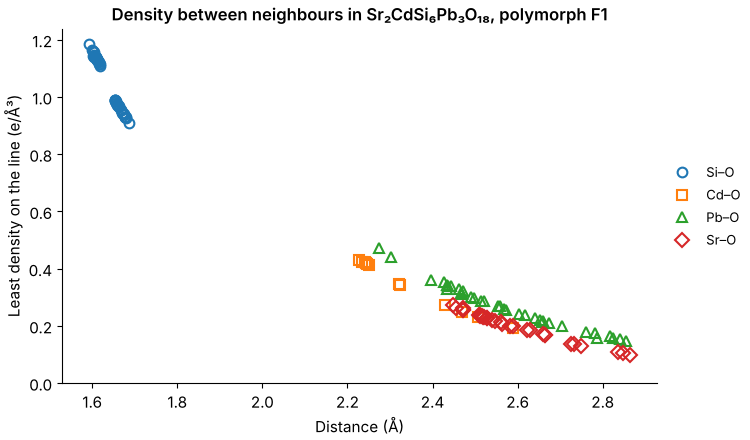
Ordering F1-7 (P1). The least electron density on the straight line between each pair of neighbours, against their distance.

This is the density in e/Å³ along the densest contact of each pair of elements, against the share of the way from the first atom to the second.

| Share | Si–O, 1.59 Å | Cd–O, 2.23 Å | Pb–O, 2.27 Å | Sr–O, 2.45 Å |
| --- | --- | --- | --- | --- |
| 0.15 | 37.1 | 24.4 | 44.1 | 18.6 |
| 0.20 | 15.7 | 15.8 | 18.4 | 5.34 |
| 0.25 | 6.31 | 8.55 | 9.14 | 3.06 |
| 0.30 | 2.74 | 4.1 | 4.35 | 1.92 |
| 0.35 | 1.52 | 1.94 | 2.11 | 1.13 |
| 0.40 | 1.2 | 0.982 | 1.11 | 0.646 |
| 0.45 | 1.23 | 0.577 | 0.665 | 0.386 |
| 0.50 | 1.42 | 0.439 | 0.495 | 0.281 |
| 0.55 | 1.73 | 0.451 | 0.481 | 0.286 |
| 0.60 | 2.18 | 0.587 | 0.593 | 0.387 |
| 0.65 | 2.8 | 0.884 | 0.862 | 0.611 |
| 0.70 | 3.65 | 1.43 | 1.37 | 1.05 |
| 0.75 | 4.72 | 2.35 | 2.25 | 1.84 |
| 0.80 | 6 | 3.81 | 3.67 | 3.22 |
| 0.85 | 8.36 | 5.83 | 5.65 | 5.31 |

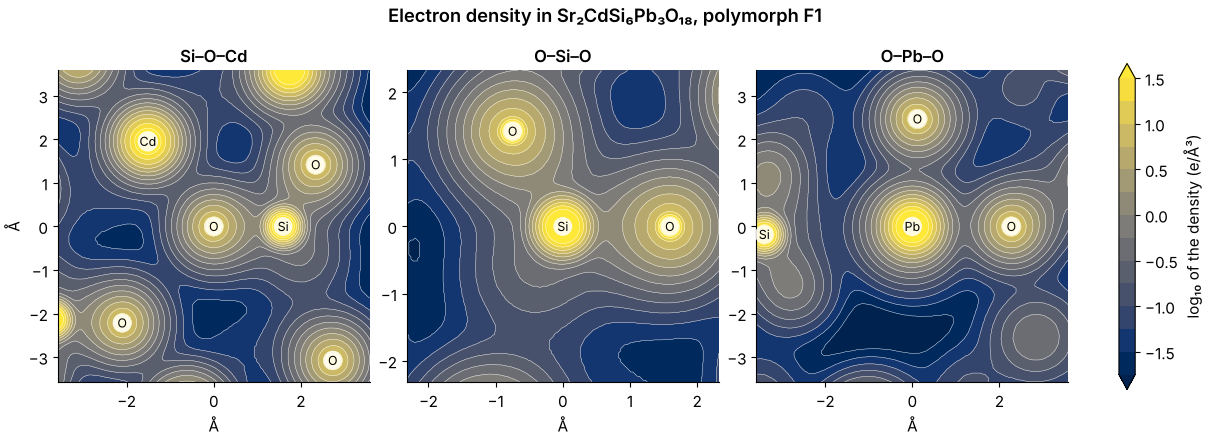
Ordering F1-7 (P1). The density of all electrons in planes through Si–O–Cd, O–Si–O and O–Pb–O, with contours a quarter of a decade apart. Atoms within 0.35 Å of a plane are labelled.

The electron localisation function, ELF, is near 1 where electrons pair, 0.5 in a uniform gas, and near 0 between closed shells. It was found from the smooth valence orbitals on a grid of 54×60×70 points, so it is only qualitative near a nucleus, and means nothing inside the cores. These are its values along the same lines.

| Share | Si–O | Cd–O | Pb–O | Sr–O |
| --- | --- | --- | --- | --- |
| 0.25 | 0.37 | 0.06 | 0.15 | 0.88 |
| 0.30 | 0.56 | 0.13 | 0.16 | 0.87 |
| 0.35 | 0.69 | 0.20 | 0.26 | 0.82 |
| 0.40 | 0.77 | 0.20 | 0.32 | 0.59 |
| 0.45 | 0.81 | 0.15 | 0.27 | 0.24 |
| 0.50 | 0.84 | 0.12 | 0.19 | 0.09 |
| 0.55 | 0.85 | 0.21 | 0.23 | 0.13 |
| 0.60 | 0.85 | 0.48 | 0.43 | 0.37 |
| 0.65 | 0.83 | 0.74 | 0.69 | 0.68 |
| 0.70 | 0.80 | 0.84 | 0.82 | 0.83 |
| 0.75 | 0.72 | 0.85 | 0.84 | 0.86 |

| Pair | Mean ELF where the density is least |
| --- | --- |
| Si–O | 0.80 |
| Cd–O | 0.12 |
| Pb–O | 0.13 |
| Sr–O | 0.07 |

Only the outer shell of Si counts in this ELF, which raises it beside that element even where a bond is ionic. A high value there doesn't show covalent bonding.

Its maxima above 0.6 that lie over 0.45 Å from every nucleus mark bonding pairs, lone pairs, or the closed outer shell of an anion or a cation. One this close to a heavy atom can lie inside its core. In a void with almost no density the function is unreliable. Those over 0.5 Å beyond the nearest atom's covalent radius aren't listed. This is the highest beside each site.

| Nearest site | ELF | Fractional position | Distance (Å) | Next nearest | Its distance (Å) |
| --- | --- | --- | --- | --- | --- |
| Sr2 | 0.89 | 0.019 0.933 0.257 | 0.72 | O15 | 2.18 |
| Sr3 | 0.89 | 0.519 0.950 0.771 | 0.69 | O27 | 2.11 |
| Sr1 | 0.89 | 0.981 0.067 0.743 | 0.73 | O31 | 2.18 |
| Sr4 | 0.89 | 0.389 0.400 0.771 | 0.71 | O3 | 2.09 |
| O27 | 0.88 | 0.519 0.900 0.914 | 0.60 | Si3 | 1.99 |
| O20 | 0.88 | 0.333 0.433 0.129 | 0.60 | Si12 | 2.02 |
| O11 | 0.88 | 0.944 0.900 0.914 | 0.60 | Si2 | 1.99 |
| O36 | 0.88 | 0.056 0.100 0.086 | 0.61 | Si12 | 2.01 |
| O18 | 0.88 | 0.556 0.100 0.557 | 0.58 | Si10 | 1.95 |
| O2 | 0.88 | 0.833 0.450 0.600 | 0.60 | Si5 | 1.99 |
| O29 | 0.88 | 0.444 0.900 0.443 | 0.58 | Si8 | 1.98 |
| O9 | 0.88 | 0.019 0.883 0.414 | 0.58 | Si9 | 2.00 |
| O10 | 0.88 | 0.981 0.117 0.586 | 0.59 | Si10 | 1.99 |
| O19 | 0.88 | 0.667 0.567 0.871 | 0.57 | Si1 | 1.98 |
| O1 | 0.88 | 0.167 0.550 0.400 | 0.63 | Si7 | 2.00 |
| O8 | 0.87 | 0.481 0.417 0.643 | 0.60 | Sr4 | 2.02 |
| O28 | 0.87 | 0.481 0.100 0.071 | 0.57 | Si11 | 1.95 |
| O24 | 0.87 | 0.167 0.400 0.657 | 0.59 | Sr4 | 1.95 |
| O5 | 0.87 | 0.000 0.567 0.843 | 0.59 | Si2 | 2.06 |
| O26 | 0.87 | 0.000 0.433 0.157 | 0.60 | Si12 | 2.08 |
| O32 | 0.87 | 0.981 0.200 0.343 | 0.61 | Sr2 | 1.92 |
| O23 | 0.87 | 0.500 0.583 0.357 | 0.58 | Si8 | 2.01 |
| O7 | 0.87 | 0.019 0.800 0.657 | 0.61 | Sr1 | 1.92 |
| O3 | 0.87 | 0.333 0.550 0.843 | 0.60 | Sr4 | 1.93 |
| O17 | 0.87 | 0.815 0.067 0.171 | 0.60 | Sr2 | 2.03 |
| O30 | 0.87 | 0.796 0.950 0.329 | 0.61 | Sr2 | 1.93 |
| O33 | 0.87 | 0.407 0.800 0.671 | 0.61 | Sr3 | 1.88 |
| O22 | 0.87 | 0.222 0.067 0.343 | 0.60 | Si9 | 1.96 |
| O16 | 0.87 | 0.204 0.917 0.157 | 0.59 | Si4 | 2.01 |
| O13 | 0.86 | 0.556 0.267 0.343 | 0.62 | Si6 | 2.01 |
| O4 | 0.86 | 0.722 0.083 0.843 | 0.62 | Si3 | 1.99 |
| O14 | 0.86 | 0.481 0.300 0.857 | 0.60 | Sr4 | 1.91 |
| O34 | 0.86 | 0.778 0.933 0.657 | 0.59 | Si10 | 1.95 |
| O31 | 0.86 | 0.148 0.250 0.843 | 0.62 | Sr4 | 1.96 |
| O12 | 0.86 | 0.278 0.967 0.829 | 0.62 | Si4 | 1.98 |
| O15 | 0.86 | 0.926 0.783 0.157 | 0.61 | Sr2 | 1.99 |
| O35 | 0.86 | 0.204 0.083 0.671 | 0.61 | Sr1 | 2.00 |
| O21 | 0.86 | 0.833 0.600 0.343 | 0.58 | Pb6 | 1.98 |
| O6 | 0.86 | 0.667 0.383 0.171 | 0.56 | Cd2 | 1.86 |
| O25 | 0.86 | 0.444 0.717 0.129 | 0.57 | Si1 | 2.03 |

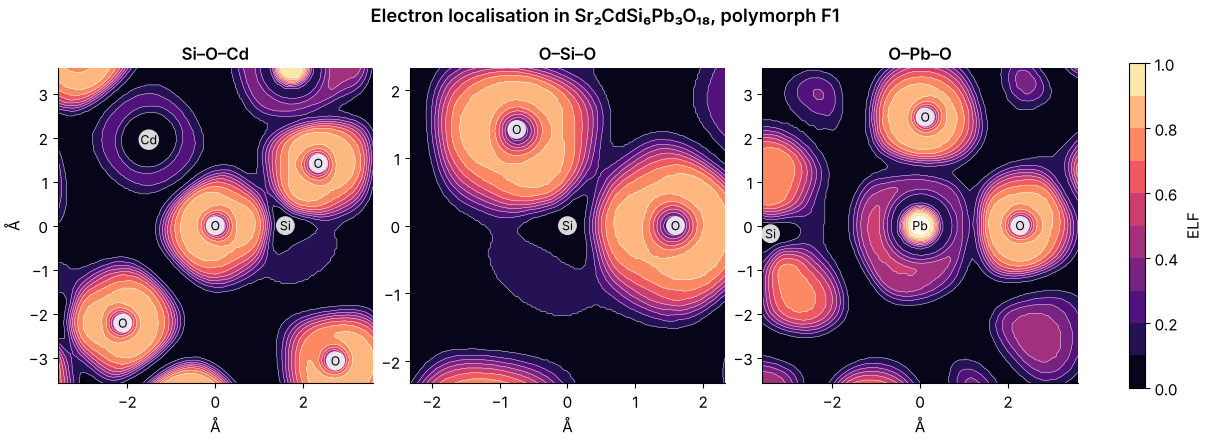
Ordering F1-7 (P1). The electron localisation function of the valence electrons in planes through Si–O–Cd, O–Si–O and O–Pb–O. Atoms within 0.35 Å of a plane are labelled, and values inside their cores mean nothing. Any specks or ragged edges where the density is low are numerical noise.

VASP averages an electron's electrostatic energy in the smooth density over a small sphere round each nucleus. Between atoms of one element, a lower energy tends to bind the core electrons more tightly. It isn't a core level, which also feels exchange and correlation, and the true shape of the atom's own shells inside its sphere. So calculated core levels can split by more or less. These are VASP's values in eV, with the atoms in order of atomic number.

```
 average (electrostatic) potential at core
       1-120.2887       2-120.3033       3-119.5396       4-119.4653       5-119.4102
       6-119.6273       7-119.1503       8-119.3864       9-120.2628      10-120.3156
      11-120.4311      12-118.8860      13-119.3440      14-118.9938      15-119.1048
      16-119.3583      17-119.2404      18-120.4087      19-120.3736      20-120.3305
      21-119.4744      22-119.1598      23-119.4443      24-119.3633      25-119.2099
      26-119.4336      27-120.4191      28-120.3468      29-120.2836      30-119.2171
      31-118.9988      32-119.1940      33-119.1364      34-119.2667      35-118.8320
      36-120.3663      37 -87.9063      38 -87.8529      39 -87.9060      40 -87.7307
      41 -87.8338      42 -87.8373      43 -87.8204      44 -87.7622      45 -87.7032
      46 -87.8553      47 -87.8656      48 -87.8075      49 -59.6776      50 -59.7201
      51 -59.7075      52 -59.4555      53 -71.4720      54 -71.5678      55 -56.7497
      56 -56.6999      57 -56.7252      58 -56.7836      59 -56.2723      60 -56.2480
```

| Site | Energy at the core (eV) | Below the element's mean (eV) | Madelung potential of the Bader charges (V) | Of the nominal charges (V) |
| --- | --- | --- | --- | --- |
| Sr1 | -59.678 | +0.04 | -16.53 | -20.59 |
| Sr2 | -59.720 | +0.08 | -16.70 | -20.76 |
| Sr3 | -59.708 | +0.07 | -16.52 | -20.56 |
| Sr4 | -59.456 | -0.18 | -17.63 | -22.14 |
| Cd1 | -71.472 | -0.05 | -17.72 | -24.46 |
| Cd2 | -71.568 | +0.05 | -17.79 | -24.50 |
| Si1 | -87.906 | +0.08 | -37.35 | -46.74 |
| Si2 | -87.853 | +0.03 | -37.06 | -46.38 |
| Si3 | -87.906 | +0.08 | -37.42 | -46.95 |
| Si4 | -87.731 | -0.09 | -37.53 | -46.96 |
| Si5 | -87.834 | +0.01 | -37.54 | -47.10 |
| Si6 | -87.837 | +0.01 | -37.33 | -46.85 |
| Si7 | -87.820 | 0.00 | -37.46 | -46.94 |
| Si8 | -87.762 | -0.06 | -37.35 | -46.79 |
| Si9 | -87.703 | -0.12 | -37.50 | -46.89 |
| Si10 | -87.855 | +0.03 | -37.36 | -46.88 |
| Si11 | -87.866 | +0.04 | -37.41 | -46.75 |
| Si12 | -87.808 | -0.02 | -37.11 | -46.36 |
| Pb1 | -56.750 | +0.17 | -14.43 | -19.57 |
| Pb2 | -56.700 | +0.12 | -13.98 | -19.05 |
| Pb3 | -56.725 | +0.15 | -14.00 | -19.12 |
| Pb4 | -56.784 | +0.20 | -14.43 | -19.59 |
| Pb5 | -56.272 | -0.31 | -15.18 | -20.12 |
| Pb6 | -56.248 | -0.33 | -16.07 | -21.34 |
| O1 | -120.289 | +0.67 | +25.07 | +31.07 |
| O2 | -120.303 | +0.68 | +24.96 | +30.86 |
| O3 | -119.540 | -0.08 | +18.76 | +24.40 |
| O4 | -119.465 | -0.16 | +19.79 | +25.24 |
| O5 | -119.410 | -0.21 | +18.52 | +24.78 |
| O6 | -119.627 | +0.01 | +18.30 | +24.39 |
| O7 | -119.150 | -0.47 | +19.71 | +25.54 |
| O8 | -119.386 | -0.23 | +18.99 | +24.37 |
| O9 | -120.263 | +0.64 | +25.03 | +30.56 |
| O10 | -120.316 | +0.69 | +25.04 | +30.45 |
| O11 | -120.431 | +0.81 | +25.55 | +31.23 |
| O12 | -118.886 | -0.74 | +19.86 | +24.97 |
| O13 | -119.344 | -0.28 | +18.95 | +25.08 |
| O14 | -118.994 | -0.63 | +20.55 | +25.66 |
| O15 | -119.105 | -0.52 | +19.92 | +25.48 |
| O16 | -119.358 | -0.26 | +19.60 | +25.41 |
| O17 | -119.240 | -0.38 | +19.26 | +24.75 |
| O18 | -120.409 | +0.79 | +25.37 | +31.01 |
| O19 | -120.374 | +0.75 | +25.34 | +31.28 |
| O20 | -120.331 | +0.71 | +25.32 | +31.32 |
| O21 | -119.474 | -0.15 | +18.18 | +24.02 |
| O22 | -119.160 | -0.46 | +19.69 | +25.16 |
| O23 | -119.444 | -0.18 | +18.54 | +24.45 |
| O24 | -119.363 | -0.26 | +18.51 | +23.88 |
| O25 | -119.210 | -0.41 | +19.86 | +25.94 |
| O26 | -119.434 | -0.19 | +18.51 | +24.84 |
| O27 | -120.419 | +0.80 | +25.31 | +31.01 |
| O28 | -120.347 | +0.73 | +25.18 | +31.07 |
| O29 | -120.284 | +0.66 | +25.40 | +31.28 |
| O30 | -119.217 | -0.40 | +19.66 | +25.07 |
| O31 | -118.999 | -0.62 | +20.38 | +25.49 |
| O32 | -119.194 | -0.43 | +19.60 | +25.38 |
| O33 | -119.136 | -0.48 | +19.34 | +25.02 |
| O34 | -119.267 | -0.35 | +19.96 | +25.12 |
| O35 | -118.832 | -0.79 | +20.40 | +24.99 |
| O36 | -120.366 | +0.75 | +25.49 | +31.17 |

The Madelung potentials are Ewald sums over point charges at the other nuclei. A higher one binds electrons more tightly, but it leaves out the atom's own charge and the shapes of its neighbours, so it need not follow small shifts. Their energy, E = ½ Σ qV, is -24.48 eV per atom with the Bader charges and -39.11 with the nominal ones.

### Means over the orderings

The weights are scaled to add to one: 0.649 and 0.351. The spread is the weighted standard deviation.

| Element | Bader charge (e) | Spread between orderings (e) | Volume (Å³) |
| --- | --- | --- | --- |
| Sr | +1.664 | 0.001 | 16.50 |
| Cd | +1.388 | 0.000 | 14.82 |
| Si | +3.203 | 0.000 | 3.02 |
| Pb | +1.448 | 0.002 | 22.51 |
| O | -1.571 | 0.000 | 15.63 |

| Pair | Distance (Å) | Least density (e/Å³) | Orderings that have it |
| --- | --- | --- | --- |
| Si–O | 1.637 | 1.048 | F1-1 (P-1) and F1-7 (P1) |
| Cd–O | 2.339 | 0.347 | F1-1 (P-1) and F1-7 (P1) |
| Pb–O | 2.592 | 0.264 | F1-1 (P-1) and F1-7 (P1) |
| Sr–O | 2.576 | 0.209 | F1-1 (P-1) and F1-7 (P1) |

## Elastic constants of Sr2CdSi6Pb3O18, polymorph F1

The elastic tensor says how hard the crystal is to deform in each way, and so whether it is mechanically stable, how stiff a polycrystal or a film of it would be, and how fast sound travels in it. It is found here by straining the cell a little, relaxing the atoms and reading the stress.

This polymorph has several orderings, and the values are for one of them: F1-1, 60 atoms in P-1, standing for 58% of the weight at 300 K.

### The set-up

The calculations are in VASP, with the projector augmented-wave method, plane waves up to 600 eV and r²SCAN+rVV10. The cell has 60 atoms, and its k-mesh is 2×2×2, centred on Γ. There is no spin polarisation or spin–orbit coupling. Every distorted cell keeps that mesh and the same Fourier grids, of which the finer is 128×144×160, so that the errors of the grids cancel between cells. VASP calculates one fixed geometry at a time, which is called a point, and a quasi-Newton optimiser outside it moves the atoms between points, with a first guess at the curvatures that it corrects as it goes. The first point of a run starts from rough orbitals in PBE.

These settings move the minimum a little, so the cell was relaxed again, from where an earlier relaxation had ended, and then the atoms alone. The points' volumes were 830.24, 813.74, 830.12, 830.12, 830.12, 830.12, 830.12, 830.12, 830.12, 830.12 and 830.12 Å³. The second is a deliberate change, which tests the stress against the energy. A soft crystal's stress depends strongly on where its atoms sit, so the limit on forces is 3 meV/Å, or 6 after eight points. VASP's input for the last of these points was:

```
ENCUT = 600
PREC = Normal
LASPH = True
GGA_COMPAT = False
LMAXMIX = 6
LREAL = False
ISIF = 2
ALGO = Normal
EDIFF = 3e-06
NELM = 100
NELMIN = 14
NBANDS = 266
ISMEAR = 0
SIGMA = 0.03
NGXF = 128
NGYF = 144
NGZF = 160
NGX = 54
NGY = 60
NGZ = 72
AMIX = 0.4
AMIX_MAG = 0.6
BMIX_MAG = 0.3
AMIN = 0.1
METAGGA = R2SCAN
LUSE_VDW = True
IVDW_NL = 2
BPARAM = 11.95
CPARAM = 0.0093
```

At the first point the electrons settled in these cycles, whose columns are the step, the energy in eV, its change, the change of the band energy, the number of evaluations, and the residuals of the orbitals and of the density:

```
DAV:   1    -0.925222453921E+03   -0.92522E+03   -0.11821E+01  6040   0.171E+01    0.201E+01
DAV:   2    -0.925190078417E+03    0.32376E-01   -0.75396E-01  7448   0.387E+00    0.127E+01
DAV:   3    -0.925190181958E+03   -0.10354E-03   -0.44280E-01  7312   0.236E+00    0.263E+00
DAV:   4    -0.925164091755E+03    0.26090E-01   -0.14460E-01  7776   0.172E+00    0.126E+00
DAV:   5    -0.925164741848E+03   -0.65009E-03   -0.10211E-02  7160   0.389E-01    0.203E-01
DAV:   6    -0.925164615557E+03    0.12629E-03   -0.85559E-04  8112   0.144E-01    0.141E-01
DAV:   7    -0.925164660780E+03   -0.45223E-04   -0.47966E-04  8112   0.867E-02    0.794E-02
DAV:   8    -0.925164633426E+03    0.27355E-04   -0.95905E-05  6784   0.592E-02    0.634E-02
DAV:   9    -0.925164642334E+03   -0.89080E-05   -0.85199E-05  6960   0.335E-02    0.160E-02
DAV:  10    -0.925164640622E+03    0.17114E-05   -0.37708E-06  3200   0.170E-02
```

For each point the next listing has VASP's last cycle, its energy in eV and its stress, and then the largest force. The stress is in kbar, in the order xx, yy, zz, xy, yz, zx, and is positive in compression. Below, stresses are multiplied by −0.1, to be in GPa and positive in tension, and are put in the order xx, yy, zz, yz, xz, xy.

```
point 1
DAV:  10    -0.925164640622E+03    0.17114E-05   -0.37708E-06  3200   0.170E-02
   1 F= -.92516464E+03 E0= -.92516464E+03  d E =-.168352E-81
  in kB      -1.81000    -1.60583    -1.79067     0.05690     0.06186    -0.02026
  largest force 23.4 meV/Å
point 2
DAV:  12    -0.925084437658E+03    0.13569E-05   -0.33940E-06  3088   0.182E-02
   1 F= -.92508444E+03 E0= -.92508444E+03  d E =-.282223E-53
  in kB      13.43639    13.94332    13.33723     0.25741     0.24837    -0.02418
  largest force 43.2 meV/Å
point 3
DAV:  12    -0.925165839405E+03    0.12090E-05   -0.51271E-06  3152   0.174E-02
   1 F= -.92516584E+03 E0= -.92516584E+03  d E =-.123056E-38
  in kB      -1.55333    -1.61335    -1.70345     0.05305     0.04191     0.03030
  largest force 14.1 meV/Å
point 4
DAV:   5    -0.925165840035E+03   -0.17688E-07   -0.63564E-07  2760   0.503E-03
   1 F= -.92516584E+03 E0= -.92516584E+03  d E =-.250489E-37
  in kB      -1.61317    -1.64698    -1.74861     0.05233     0.03706     0.02992
  largest force 12.8 meV/Å
point 5
DAV:   7    -0.925165947959E+03   -0.15392E-05   -0.24249E-05  5504   0.158E-02
   1 F= -.92516595E+03 E0= -.92516595E+03  d E =-.278675E-37
  in kB      -1.65417    -1.60359    -1.80928     0.08069     0.05271    -0.15262
  largest force 8.1 meV/Å
point 6
DAV:   7    -0.925165857441E+03   -0.49364E-06   -0.98262E-06  4088   0.114E-02
   1 F= -.92516586E+03 E0= -.92516586E+03  d E =-.134713E-37
  in kB      -1.48551    -1.52334    -1.74200     0.14091    -0.00558    -0.19310
  largest force 7.4 meV/Å
point 7
DAV:   6    -0.925165919706E+03    0.21527E-05   -0.22656E-05  5344   0.306E-02
   1 F= -.92516592E+03 E0= -.92516592E+03  d E =-.115160E-37
  in kB      -1.39200    -1.47507    -1.69430     0.14469    -0.00616    -0.13912
  largest force 10.4 meV/Å
point 8
DAV:  14    -0.925165861614E+03   -0.40411E-07   -0.28544E-07  2576   0.348E-03
   1 F= -.92516586E+03 E0= -.92516586E+03  d E =-.413167E-37
  in kB      -1.54077    -1.60920    -1.76777     0.11931     0.09713     0.03985
  largest force 15.9 meV/Å
point 9
DAV:  14    -0.925166050449E+03   -0.34124E-08   -0.77040E-08  2456   0.202E-03
   1 F= -.92516605E+03 E0= -.92516605E+03  d E =-.387799E-37
  in kB      -1.55913    -1.57762    -1.78739     0.11873     0.07711    -0.07025
  largest force 3.6 meV/Å
point 10
DAV:  14    -0.925166061935E+03   -0.67666E-08   -0.56441E-08  2360   0.166E-03
   1 F= -.92516606E+03 E0= -.92516606E+03  d E =-.650772E-37
  in kB      -1.59516    -1.61728    -1.77249     0.09846     0.09664    -0.06058
  largest force 1.8 meV/Å
point 11
DAV:  14    -0.925166061943E+03   -0.21828E-10   -0.28507E-09  2264   0.320E-04
   1 F= -.92516606E+03 E0= -.92516606E+03  d E =-.682159E-37
  in kB      -1.59470    -1.61682    -1.77228     0.09821     0.09663    -0.06018
  largest force 1.8 meV/Å
```

The last point's cell, and its atoms' positions in Å and forces in eV/Å, follow. The atoms are in the order 36 O, 12 Si, 4 Sr, 2 Cd and 6 Pb.

```
  volume of cell :      830.12
      direct lattice vectors                 reciprocal lattice vectors
     8.443084875 -0.002262222  0.002038367     0.118443993  0.021219998  0.007515982
    -1.702954111  9.503901030  0.004247859     0.000019744  0.105207854  0.034980726
    -0.040218814 -3.439276365 10.343972902    -0.000023348 -0.000047386  0.096658808

 POSITION                                       TOTAL-FORCE (eV/Angst)
 -----------------------------------------------------------------------------------
      0.45688      4.41748      4.36739        -0.000055      0.000905     -0.000964
      6.24303      1.64488      5.98287         0.000055     -0.000905      0.000964
      1.91330      2.83847      9.04767        -0.000005     -0.000284      0.000163
      6.35045     -2.16053      9.28313        -0.000022     -0.000024      0.000274
     -1.07122      2.88975      9.14056         0.000193      0.000145      0.000106
      4.78661      3.22389      1.30259         0.000005      0.000284     -0.000163
     -1.22586      4.87503      6.41867         0.000164      0.000208     -0.000096
      3.55497      1.60012      6.09818        -0.000175      0.000276     -0.000361
     -0.89905      6.66593      4.48183         0.000137      0.000319     -0.000421
      7.59896     -0.60357      5.86843        -0.000137     -0.000319      0.000421
      5.90782      5.09722      9.64575        -0.000276      0.000065      0.000476
      0.36797      5.95489      8.94429         0.000055      0.000470      0.000032
      4.74566      1.22673      3.81297         0.000157     -0.000022      0.000291
      3.70698     -0.50218      9.27286        -0.000137      0.000303      0.000292
      6.27076      6.58373      1.12866        -0.000408     -0.000067     -0.000317
      0.34946      8.22289      1.06713         0.000022      0.000024     -0.000274
      6.33194      0.10747      1.40597        -0.000055     -0.000470     -0.000032
      5.00197     -0.65436      5.72944        -0.000126     -0.000498     -0.000182
      4.63594      2.83392      9.34032        -0.000188      0.000259     -0.000220
      2.06398      3.22844      1.00994         0.000188     -0.000259      0.000220
      6.20660      4.32469      4.05365         0.000055     -0.000087      0.000095
      2.01944     -0.53127      4.08905         0.000289     -0.000292     -0.000211
      3.14494      4.46224      4.25208         0.000175     -0.000276      0.000361
      0.49332      1.73767      6.29661        -0.000055      0.000087     -0.000095
      2.99294      6.56455      1.07740         0.000137     -0.000303     -0.000292
      7.77113      3.17261      1.20970        -0.000193     -0.000145     -0.000106
      3.31316      5.07729      9.64170         0.000092      0.000597     -0.000271
      3.38675      0.98507      0.70856        -0.000092     -0.000597      0.000271
      1.69794      6.71672      4.62082         0.000126      0.000498      0.000182
      4.67307      7.67396      3.76851        -0.000015     -0.000110      0.000173
      0.42915     -0.52137      9.22159         0.000408      0.000067      0.000317
      7.92578      1.18734      3.93159        -0.000164     -0.000208      0.000096
      1.95425      4.83564      6.53729        -0.000157      0.000022     -0.000291
      4.68047      6.59363      6.26121        -0.000289      0.000292      0.000211
      2.02684     -1.61160      6.58175         0.000015      0.000110     -0.000173
      0.79209      0.96514      0.70451         0.000276     -0.000065     -0.000476
      3.17439      3.43627      9.85830         0.000087     -0.000221      0.000060
      6.07532      3.46587      9.90277         0.000176      0.000101      0.000139
      4.59990      6.00336     10.15921         0.000254     -0.000123      0.000203
      2.10001      0.05900      0.19104        -0.000254      0.000123     -0.000203
      7.71151      1.03253      5.52687         0.000031     -0.000177      0.000077
      4.85192      0.95921      5.40646        -0.000002     -0.000107      0.000110
     -1.01159      5.02983      4.82339        -0.000031      0.000177     -0.000077
      1.84799      5.10315      4.94380         0.000002      0.000107     -0.000110
      0.36388      7.65042      4.99624         0.000006      0.000085      0.000048
      6.33603     -1.58806      5.35402        -0.000006     -0.000085     -0.000048
      3.52553      2.62609      0.49196        -0.000087      0.000221     -0.000060
      0.62459      2.59650      0.44748        -0.000176     -0.000101     -0.000139
      0.00725     -2.55886      7.77263         0.000414      0.000292      0.001099
      6.69266      8.62122      2.57763        -0.000414     -0.000292     -0.001099
      4.59232      5.41857      2.52058         0.000218      0.000042     -0.000779
      2.10759      0.64380      7.82968        -0.000218     -0.000042      0.000779
      0.30569      3.76805      7.63070         0.000244      0.000238      0.000130
      6.39422      2.29431      2.71956        -0.000244     -0.000238     -0.000130
      2.03046      1.85786      4.22088         0.000452      0.000321     -0.000799
      0.45549      5.97056      0.72309         0.000083     -0.000954      0.001568
      6.24442      0.09181      9.62717        -0.000083      0.000954     -0.001568
      4.66945      4.20450      6.12938        -0.000452     -0.000321      0.000799
      4.43395     -0.84774      2.56095         0.000424      0.000151     -0.000380
      2.26597      6.91010      7.78931        -0.000424     -0.000151      0.000380
 -----------------------------------------------------------------------------------
    total drift:                                0.000000      0.000000     -0.000000
```

This is the unstrained structure of polymorph F1. Reduced by its symmetry, with the conventional cell in Å and degrees and one atom of each site, it is:

```
P-1; a 8.443, b 9.655, c 10.901, α 108.0, β 90.2, γ 100.2
Sr 2i 0.005 0.003 0.751
Sr 2i 0.678 0.658 0.243
Cd 2i 0.174 0.663 0.737
Si 2i 0.523 0.706 0.953
Si 2i 0.868 0.711 0.957
Si 2i 0.749 0.987 0.982
Si 2i 0.977 0.302 0.534
Si 2i 0.636 0.290 0.522
Si 2i 0.243 0.980 0.483
Pb 2i 0.312 0.343 0.408
Pb 2i 0.186 0.653 0.070
Pb 2i 0.526 0.000 0.247
O 2i 0.181 0.618 0.422
O 2i 0.355 0.615 0.874
O 2i 0.776 0.098 0.897
O 2i 0.003 0.624 0.883
O 2i 0.006 0.737 0.620
O 2i 0.501 0.382 0.589
O 2i 0.069 0.858 0.433
O 2i 0.880 0.874 0.932
O 2i 0.237 0.939 0.864
O 2i 0.617 0.263 0.368
O 2i 0.498 0.272 0.896
O 2i 0.891 0.732 0.109
O 2i 0.622 0.132 0.554
O 2i 0.679 0.625 0.903
O 2i 0.857 0.597 0.391
O 2i 0.259 0.087 0.395
O 2i 0.573 0.872 0.932
O 2i 0.745 0.939 0.364
Sr has 6 or 8 O at 2.44–2.86 Å; Cd has 6 O at 2.22–2.55 Å; Si has 4 O at 1.60–1.68 Å; Pb has 5 to 7 O at 2.28–2.87 Å.
```

Tensors and directions refer to the frame that has x along a and y in the plane of a and b. In it the conventional cell's vectors, in Å, are:

```
a = 8.4431 -0.0023 0.0020
b = -1.7030 9.5039 0.0042
c = -0.0402 -3.4393 10.3440
```

### The strained cells

Hooke's law in Voigt's notation is σ = C ε, where the indices 1 to 6 stand for xx, yy, zz, yz, xz and xy, and a shear is the engineering strain, twice the tensor's entry. The symmetry of this cell leaves 21 independent constants. Each strain gives six stresses, and 6 strains fix them all. Each is taken with both signs, and half the difference of the two stresses is used, which cancels the stress at rest and the term of second order. In each run the first point has the atoms carried along by the strain, and the later ones relax them at a fixed cell. The last geometry is calculated again, from its own orbitals, since the stress settles later than the energy. The forces' change between such repeats is their noise, and can take them a little over the limit.

Strain 1 is ε₁ = 1%.

```
point 1
DAV:  10    -0.925089411283E+03    0.76621E-06   -0.16974E-06  3192   0.114E-02
   1 F= -.92508941E+03 E0= -.92508941E+03  d E =-.420387E-84
  in kB     -31.12525    -9.55432    -9.65447     0.36697    -1.63299    -0.08465
  largest force 313.0 meV/Å
point 2
DAV:  12    -0.925112662052E+03    0.14413E-05   -0.29368E-06  3032   0.149E-02
   1 F= -.92511266E+03 E0= -.92511266E+03  d E =-.198683E-53
  in kB     -15.27346    -5.61563    -5.07540    -0.44931    -0.33183    -0.18780
  largest force 172.3 meV/Å
point 3
DAV:  12    -0.925083361571E+03    0.16849E-06   -0.90417E-06  4576   0.205E-02
   1 F= -.92508336E+03 E0= -.92508336E+03  d E =-.242113E-53
  in kB      -7.68391    -1.93126    -6.22394     0.29946     3.39189    -0.49955
  largest force 295.1 meV/Å
point 4
DAV:  11    -0.925126075570E+03    0.20548E-05   -0.27858E-05  5472   0.186E-02
   1 F= -.92512608E+03 E0= -.92512608E+03  d E =-.150164E-42
  in kB     -17.15599    -5.59395    -6.28704    -0.18352     0.17124    -0.30039
  largest force 20.5 meV/Å
point 5
DAV:  14    -0.925127182142E+03   -0.78609E-07   -0.83859E-07  2648   0.593E-03
   1 F= -.92512718E+03 E0= -.92512718E+03  d E =-.144954E-42
  in kB     -16.21426    -5.04012    -6.25493    -0.04116     0.53897    -0.23484
  largest force 8.2 meV/Å
point 6
DAV:  14    -0.925127271802E+03   -0.27481E-07   -0.10825E-07  2432   0.198E-03
   1 F= -.92512727E+03 E0= -.92512727E+03  d E =-.945319E-41
  in kB     -16.49936    -5.15654    -6.32696    -0.05414     0.52966    -0.25333
  largest force 3.1 meV/Å
point 7
DAV:  14    -0.925127294885E+03   -0.20998E-07   -0.10183E-07  2432   0.191E-03
   1 F= -.92512729E+03 E0= -.92512729E+03  d E =-.129164E-39
  in kB     -16.63743    -5.22388    -6.32111    -0.06347     0.48033    -0.25317
  largest force 2.2 meV/Å
point 8
DAV:  14    -0.925127294916E+03   -0.12951E-08   -0.41283E-09  2336   0.342E-04
   1 F= -.92512729E+03 E0= -.92512729E+03  d E =-.826337E-39
  in kB     -16.63591    -5.22199    -6.32035    -0.06301     0.48067    -0.25318
  largest force 2.1 meV/Å
```

The last point's cell, positions and forces are:

```
  volume of cell :      838.42
      direct lattice vectors                 reciprocal lattice vectors
     8.527515700 -0.002262200  0.002038400     0.117271280  0.021219997  0.007515982
    -1.719983600  9.503901000  0.004247900     0.000019548  0.105207854  0.034980726
    -0.040621000 -3.439276400 10.343972900    -0.000023118 -0.000047387  0.096658807

 POSITION                                       TOTAL-FORCE (eV/Angst)
 -----------------------------------------------------------------------------------
      0.45696      4.42530      4.36542        -0.000256     -0.000177      0.000139
      6.30995      1.63707      5.98484         0.000256      0.000177     -0.000139
      1.94553      2.85089      9.04404         0.001400      0.000687      0.000216
      6.41909     -2.15891      9.27999         0.000151     -0.000679     -0.000434
     -1.09357      2.90484      9.13693        -0.001663      0.001289     -0.000325
      4.82138      3.21147      1.30622        -0.001400     -0.000687     -0.000216
     -1.23847      4.87278      6.41300         0.000351     -0.001128      0.000009
      3.60595      1.57726      6.10453         0.001499      0.000063     -0.001094
     -0.90226      6.67143      4.48397         0.001432      0.000407      0.000086
      7.66917     -0.60907      5.86629        -0.001432     -0.000407     -0.000086
      5.95848      5.10006      9.64733        -0.001889      0.000402     -0.000874
      0.37315      5.95483      8.94614         0.000410     -0.000057     -0.000392
      4.81072      1.22867      3.81795         0.000580      0.000713      0.000505
      3.74049     -0.50866      9.27483        -0.000465     -0.000632      0.000268
      6.32925      6.58166      1.12695        -0.000031      0.000381     -0.000019
      0.34782      8.22127      1.07027        -0.000151      0.000679      0.000434
      6.39376      0.10753      1.40411        -0.000410      0.000057      0.000392
      5.06789     -0.66145      5.72774         0.001564     -0.000417      0.000029
      4.68180      2.83960      9.34660         0.000187      0.000679      0.000732
      2.08512      3.22276      1.00366        -0.000187     -0.000679     -0.000732
      6.27989      4.33867      4.04278         0.001428      0.001161      0.000422
      2.03007     -0.52717      4.09154        -0.000107     -0.000015     -0.000036
      3.16096      4.48511      4.24573        -0.001499     -0.000063      0.001094
      0.48702      1.72369      6.30748        -0.001428     -0.001161     -0.000422
      3.02642      6.57102      1.07543         0.000465      0.000632     -0.000268
      7.86048      3.15752      1.21333         0.001663     -0.001289      0.000325
      3.35755      5.08248      9.63758         0.001355      0.000919     -0.000355
      3.40936      0.97988      0.71268        -0.001355     -0.000919      0.000355
      1.69903      6.72381      4.62252        -0.001564      0.000417     -0.000029
      4.72176      7.67315      3.76517        -0.000222      0.000699      0.000556
      0.43766     -0.51929      9.22330         0.000031     -0.000381      0.000019
      8.00538      1.18958      3.93726        -0.000351      0.001128     -0.000009
      1.95619      4.83369      6.53231        -0.000580     -0.000713     -0.000505
      4.73684      6.58953      6.25872         0.000107      0.000015      0.000036
      2.04515     -1.61079      6.58509         0.000222     -0.000699     -0.000556
      0.80843      0.96230      0.70293         0.001889     -0.000402      0.000874
      3.21348      3.44095      9.85613         0.001192     -0.001564     -0.000825
      6.12951      3.46713      9.90173        -0.000881     -0.001150     -0.001031
      4.64738      6.00389     10.15556         0.000190     -0.001179     -0.000110
      2.11953      0.05848      0.19470        -0.000190      0.001179      0.000110
      7.78317      1.02887      5.53167         0.000554      0.000264     -0.000150
      4.91299      0.95442      5.41146        -0.000870     -0.000174     -0.000222
     -1.01626      5.03349      4.81859        -0.000554     -0.000264      0.000150
      1.85392      5.10794      4.93880         0.000870      0.000174      0.000222
      0.36302      7.65278      4.99792         0.000016     -0.000053     -0.000004
      6.40389     -1.59042      5.35234        -0.000016      0.000053      0.000004
      3.55344      2.62142      0.49413        -0.001192      0.001564      0.000825
      0.63740      2.59523      0.44853         0.000881      0.001150      0.001031
      0.01033     -2.55794      7.77299         0.000339      0.000192      0.000941
      6.75658      8.62030      2.57727        -0.000339     -0.000192     -0.000941
      4.63450      5.41851      2.51244        -0.000159     -0.000644      0.000511
      2.13241      0.64385      7.83781         0.000159      0.000644     -0.000511
      0.30229      3.77060      7.62733         0.000274      0.000309      0.000977
      6.46463      2.29176      2.72292        -0.000274     -0.000309     -0.000977
      2.04646      1.84097      4.25188         0.000175      0.000284      0.000032
      0.46202      5.98277      0.69930         0.000232      0.000390     -0.000113
      6.30489      0.07959      9.65096        -0.000232     -0.000390      0.000113
      4.72045      4.22139      6.09838        -0.000175     -0.000284     -0.000032
      4.49384     -0.84303      2.56085         0.000692      0.000963     -0.000982
      2.27307      6.90540      7.78941        -0.000692     -0.000963      0.000982
 -----------------------------------------------------------------------------------
    total drift:                                0.000000      0.000000     -0.000000
```

Strain 1 reversed is ε₁ = −1%.

```
point 1
DAV:  10    -0.925084035709E+03    0.68601E-06   -0.20729E-06  3192   0.128E-02
   1 F= -.92508404E+03 E0= -.92508404E+03  d E =-.255371E-92
  in kB      29.88213     6.80760     6.58099    -0.20441     1.95565    -0.03934
  largest force 334.9 meV/Å
point 2
DAV:  10    -0.925119762628E+03    0.26787E-05   -0.29412E-05  6392   0.283E-02
   1 F= -.92511976E+03 E0= -.92511976E+03  d E =-.765301E-60
  in kB      13.47046     1.89637     1.97521     0.19303     0.06758    -0.10847
  largest force 92.0 meV/Å
point 3
DAV:  11    -0.925118262715E+03   -0.38445E-06   -0.88249E-06  3776   0.124E-02
   1 F= -.92511826E+03 E0= -.92511826E+03  d E =-.116818E-56
  in kB      12.78529     1.86654     3.60539     0.22750    -1.27330     0.54253
  largest force 98.6 meV/Å
point 4
DAV:   9    -0.925123537478E+03    0.14431E-05   -0.14130E-05  4672   0.190E-02
   1 F= -.92512354E+03 E0= -.92512354E+03  d E =-.293693E-53
  in kB      13.97292     1.99860     2.91450     0.26749    -0.31591     0.05180
  largest force 20.6 meV/Å
point 5
DAV:  14    -0.925123851965E+03   -0.16691E-07   -0.23148E-07  2624   0.289E-03
   1 F= -.92512385E+03 E0= -.92512385E+03  d E =-.160408E-50
  in kB      14.37847     2.27061     3.29506     0.31184    -0.47857     0.18145
  largest force 23.2 meV/Å
point 6
DAV:  14    -0.925124329725E+03   -0.63606E-07   -0.48151E-07  2600   0.447E-03
   1 F= -.92512433E+03 E0= -.92512433E+03  d E =-.673834E-43
  in kB      14.30572     2.18775     3.09521     0.21922    -0.42765     0.16300
  largest force 4.3 meV/Å
point 7
DAV:  14    -0.925124360550E+03   -0.49331E-07   -0.11429E-07  2432   0.212E-03
   1 F= -.92512436E+03 E0= -.92512436E+03  d E =-.206482E-38
  in kB      14.25043     2.12291     3.08831     0.24381    -0.39027     0.15724
  largest force 2.5 meV/Å
point 8
DAV:  14    -0.925124360509E+03   -0.29104E-10   -0.58482E-09  2360   0.470E-04
   1 F= -.92512436E+03 E0= -.92512436E+03  d E =-.498079E-36
  in kB      14.25373     2.12747     3.09220     0.24424    -0.39064     0.15706
  largest force 1.3 meV/Å
```

The last point's cell, positions and forces are:

```
  volume of cell :      821.82
      direct lattice vectors                 reciprocal lattice vectors
     8.358654100 -0.002262200  0.002038400     0.119640396  0.021219998  0.007515982
    -1.685924600  9.503901000  0.004247900     0.000019943  0.105207854  0.034980726
    -0.039816600 -3.439276400 10.343972900    -0.000023585 -0.000047387  0.096658807

 POSITION                                       TOTAL-FORCE (eV/Angst)
 -----------------------------------------------------------------------------------
      0.45714      4.41039      4.36839         0.000106      0.000491     -0.000640
      6.17577      1.65197      5.98187        -0.000106     -0.000491      0.000640
      1.88207      2.82526      9.05169        -0.000012     -0.000301      0.000144
      6.28246     -2.16118      9.28756        -0.000098     -0.000199     -0.000068
     -1.04869      2.87461      9.14524         0.000371     -0.000134      0.000357
      4.75084      3.23710      1.29857         0.000012      0.000301     -0.000144
     -1.21259      4.87839      6.42384         0.000222     -0.000339      0.000081
      3.50388      1.62311      6.09012        -0.000097     -0.000302      0.000725
     -0.89609      6.66036      4.47843        -0.000087      0.000328     -0.000020
      7.52900     -0.59799      5.87183         0.000087     -0.000328      0.000020
      5.85749      5.09489      9.64511         0.000124      0.000171     -0.000272
      0.36296      5.95463      8.94196        -0.000077     -0.000135      0.000189
      4.68235      1.22376      3.80750        -0.000202      0.000162      0.000039
      3.67135     -0.49528      9.27105         0.000247     -0.000327     -0.000273
      6.21065      6.58548      1.13058         0.000404      0.000610      0.000715
      0.35046      8.22354      1.06270         0.000098      0.000199      0.000068
      6.26995      0.10773      1.40830         0.000077      0.000135     -0.000189
      4.93620     -0.64764      5.73127        -0.000112     -0.000253     -0.000053
      4.59072      2.82928      9.33239        -0.000285     -0.000479      0.001192
      2.04219      3.23308      1.01787         0.000285      0.000479     -0.001192
      6.13409      4.30915      4.06458         0.000071      0.000473     -0.000485
      2.00792     -0.53508      4.08663         0.000015      0.000074      0.000411
      3.12903      4.43925      4.26014         0.000097      0.000302     -0.000725
      0.49883      1.75321      6.28568        -0.000071     -0.000473      0.000485
      2.96156      6.55765      1.07921        -0.000247      0.000327      0.000273
      7.68160      3.18775      1.20501        -0.000371      0.000134     -0.000357
      3.26913      5.07237      9.64604        -0.000182     -0.000031     -0.000128
      3.36378      0.98999      0.70422         0.000182      0.000031      0.000128
      1.69671      6.71000      4.61899         0.000112      0.000253      0.000053
      4.62515      7.67479      3.77229        -0.000011      0.000075     -0.000220
      0.42226     -0.52311      9.21968        -0.000404     -0.000610     -0.000715
      7.84550      1.18397      3.92642        -0.000222      0.000339     -0.000081
      1.95057      4.83861      6.54276         0.000202     -0.000162     -0.000039
      4.62499      6.59744      6.26363        -0.000015     -0.000074     -0.000411
      2.00776     -1.61243      6.57797         0.000011     -0.000075      0.000220
      0.77543      0.96747      0.70515        -0.000124     -0.000171      0.000272
      3.13601      3.43174      9.86032        -0.000253      0.000024      0.000244
      6.02131      3.46512      9.90422         0.000161     -0.000231     -0.000012
      4.55252      6.00335     10.16335        -0.000367      0.000064      0.000034
      2.08040      0.05901      0.18691         0.000367     -0.000064     -0.000034
      7.63974      1.03614      5.52262        -0.000120      0.000399      0.000023
      4.79086      0.96346      5.40107        -0.000186      0.000385     -0.000110
     -1.00682      5.02623      4.82764         0.000120     -0.000399     -0.000023
      1.84206      5.09890      4.94919         0.000186     -0.000385      0.000110
      0.36421      7.64808      4.99413        -0.000014      0.000284     -0.000032
      6.26871     -1.58572      5.35613         0.000014     -0.000284      0.000032
      3.49690      2.63062      0.48994         0.000253     -0.000024     -0.000244
      0.61160      2.59724      0.44604        -0.000161      0.000231      0.000012
      0.00411     -2.55929      7.77271        -0.000163     -0.000312     -0.000156
      6.62880      8.62165      2.57755         0.000163      0.000312      0.000156
      4.55030      5.41839      2.52957        -0.000248      0.000445     -0.000016
      2.08261      0.64397      7.82069         0.000248     -0.000445      0.000016
      0.30814      3.76561      7.63370         0.000148      0.000097      0.000419
      6.32477      2.29675      2.71656        -0.000148     -0.000097     -0.000419
      2.01375      1.87671      4.18790         0.000419      0.000182      0.000110
      0.44974      5.95682      0.74732        -0.000343      0.000658      0.000660
      6.18318      0.10555      9.60294         0.000343     -0.000658     -0.000660
      4.61917      4.18565      6.16236        -0.000419     -0.000182     -0.000110
      2.68947      8.65078      2.56523        -0.000090      0.000478      0.000123
      3.94344     -2.58841      7.78502         0.000090     -0.000478     -0.000123
 -----------------------------------------------------------------------------------
    total drift:                                0.000000     -0.000000     -0.000000
```

Strain 2 is ε₂ = 1%.

```
point 1
DAV:  10    -0.925089844177E+03    0.11497E-05   -0.27291E-06  3200   0.145E-02
   1 F= -.92508984E+03 E0= -.92508984E+03  d E =-.667823E-67
  in kB      -9.55415   -30.82435    -8.32289    -0.02174     1.86527    -0.27887
  largest force 313.2 meV/Å
point 2
DAV:  12    -0.925132135101E+03    0.51608E-07   -0.20299E-06  3120   0.121E-02
   1 F= -.92513214E+03 E0= -.92513214E+03  d E =-.954558E-35
  in kB      -5.32623   -14.08505    -5.56622    -0.20849    -0.76999    -0.16632
  largest force 25.5 meV/Å
point 3
DAV:  11    -0.925126954674E+03    0.47487E-06   -0.47496E-06  3400   0.945E-03
   1 F= -.92512695E+03 E0= -.92512695E+03  d E =-.153370E-31
  in kB      -4.02939   -13.69638    -4.38188    -0.47144    -1.32552    -0.19524
  largest force 108.9 meV/Å
point 4
DAV:  11    -0.925132626618E+03    0.15315E-05   -0.40722E-06  3256   0.130E-02
   1 F= -.92513263E+03 E0= -.92513263E+03  d E =-.100353E-31
  in kB      -4.97204   -14.21645    -5.36377    -0.22101    -0.77624    -0.22857
  largest force 6.3 meV/Å
point 5
DAV:  14    -0.925132646782E+03   -0.60245E-08   -0.82690E-08  2456   0.161E-03
   1 F= -.92513265E+03 E0= -.92513265E+03  d E =-.130674E-31
  in kB      -4.91986   -14.23360    -5.27416    -0.23345    -0.83220    -0.21391
  largest force 4.5 meV/Å
point 6
DAV:  14    -0.925132660401E+03   -0.18263E-08   -0.57584E-08  2432   0.152E-03
   1 F= -.92513266E+03 E0= -.92513266E+03  d E =-.224790E-31
  in kB      -4.95899   -14.22118    -5.31743    -0.23286    -0.82240    -0.21471
  largest force 1.9 meV/Å
point 7
DAV:  14    -0.925132660396E+03    0.14552E-09   -0.31830E-09  2384   0.322E-04
   1 F= -.92513266E+03 E0= -.92513266E+03  d E =-.262539E-31
  in kB      -4.95761   -14.22007    -5.31664    -0.23287    -0.82258    -0.21482
  largest force 1.8 meV/Å
```

The last point's cell, positions and forces are:

```
  volume of cell :      838.42
      direct lattice vectors                 reciprocal lattice vectors
     8.443084900 -0.002284800  0.002038400     0.118443992  0.021009899  0.007515982
    -1.702954100  9.598940000  0.004247900     0.000019743  0.104166192  0.034980727
    -0.040218800 -3.473669200 10.343972900    -0.000023349 -0.000046918  0.096658807

 POSITION                                       TOTAL-FORCE (eV/Angst)
 -----------------------------------------------------------------------------------
      0.45274      4.48491      4.35781         0.000088     -0.000978      0.001374
      6.24717      1.63807      5.99245        -0.000088      0.000978     -0.001374
      1.91588      2.87841      9.03947         0.000221      0.000530     -0.000522
      6.34992     -2.19478      9.28960        -0.000049     -0.000158      0.000421
     -1.06843      2.94339      9.13517        -0.000517      0.000558     -0.000645
      4.78403      3.24457      1.31079        -0.000221     -0.000530      0.000522
     -1.22487      4.93101      6.41664        -0.000445      0.000106      0.000147
      3.55589      1.58709      6.10882        -0.000103      0.000364     -0.000443
     -0.90172      6.73749      4.49174         0.000175     -0.000132      0.000003
      7.60163     -0.61451      5.85852        -0.000175      0.000132     -0.000003
      5.90542      5.14863      9.64588        -0.000369     -0.000032      0.000211
      0.37125      6.02417      8.94502         0.000014     -0.000085     -0.000208
      4.75136      1.23016      3.82060        -0.000434      0.000028     -0.000270
      3.71128     -0.52723      9.27745         0.000159      0.000460      0.000152
      6.27579      6.66611      1.12500        -0.000077     -0.000432     -0.000651
      0.35000      8.31777      1.06066         0.000049      0.000158     -0.000421
      6.32866      0.09882      1.40524        -0.000014      0.000085      0.000208
      5.00781     -0.66424      5.72266        -0.000139      0.000353     -0.000016
      4.63582      2.88101      9.34115        -0.000269      0.000529     -0.000528
      2.06409      3.24198      1.00911         0.000269     -0.000529      0.000528
      6.20399      4.39140      4.05035         0.000037     -0.000328      0.000177
      2.01262     -0.54488      4.09814         0.000251     -0.000257     -0.000145
      3.14402      4.53589      4.24144         0.000103     -0.000364      0.000443
      0.49593      1.73159      6.29991        -0.000037      0.000328     -0.000177
      2.98864      6.65022      1.07281        -0.000159     -0.000460     -0.000152
      7.76834      3.17960      1.21509         0.000517     -0.000558      0.000645
      3.31185      5.12853      9.63690         0.000156     -0.000071      0.000029
      3.38806      0.99445      0.71336        -0.000156      0.000071     -0.000029
      1.69210      6.78722      4.62760         0.000139     -0.000353      0.000016
      4.67331      7.74855      3.76191        -0.000073      0.000073      0.000006
      0.42412     -0.54312      9.22526         0.000077      0.000432      0.000651
      7.92478      1.19197      3.93362         0.000445     -0.000106     -0.000147
      1.94855      4.89283      6.52966         0.000434     -0.000028      0.000270
      4.68729      6.66787      6.25212        -0.000251      0.000257      0.000145
      2.02660     -1.62556      6.58835         0.000073     -0.000073     -0.000006
      0.79449      0.97436      0.70438         0.000369      0.000032     -0.000211
      3.17315      3.48612      9.85246        -0.000179     -0.000002      0.000161
      6.07528      3.51460      9.89827         0.000179      0.000239      0.000027
      4.59730      6.05702     10.15771         0.000078      0.000273     -0.000039
      2.10261      0.06597      0.19255        -0.000078     -0.000273      0.000039
      7.71229      1.02531      5.52931         0.000120     -0.000093      0.000103
      4.85619      0.95468      5.41455        -0.000049     -0.000117      0.000092
     -1.01238      5.09767      4.82095        -0.000120      0.000093     -0.000103
      1.84372      5.16831      4.93571         0.000049      0.000117     -0.000092
      0.36086      7.72713      5.00203        -0.000168      0.000324      0.000156
      6.33905     -1.60414      5.34823         0.000168     -0.000324     -0.000156
      3.52676      2.63686      0.49780         0.000179      0.000002     -0.000161
      0.62464      2.60839      0.45199        -0.000179     -0.000239     -0.000027
      0.01036     -2.58923      7.77459        -0.000107     -0.000981     -0.000222
      6.68955      8.71222      2.57567         0.000107      0.000981      0.000222
      4.59227      5.47796      2.49971         0.000460     -0.000233     -0.001050
      2.10764      0.64502      7.85054        -0.000460      0.000233      0.001050
      0.30904      3.80690      7.61653        -0.000047      0.000134      0.000248
      6.39088      2.31609      2.73373         0.000047     -0.000134     -0.000248
      2.03203      1.85074      4.24635        -0.000118     -0.000070      0.000397
      0.44888      6.06111      0.71365         0.000250     -0.000755      0.001583
      6.25103      0.06188      9.63661        -0.000250      0.000755     -0.001583
      4.66788      4.27225      6.10391         0.000118      0.000070     -0.000397
      4.44222     -0.85444      2.56412         0.000412      0.000358     -0.000171
      2.25769      6.97743      7.78614        -0.000412     -0.000358      0.000171
 -----------------------------------------------------------------------------------
    total drift:                               -0.000000      0.000000      0.000000
```

Strain 2 reversed is ε₂ = −1%.

```
point 1
DAV:  10    -0.925084553301E+03    0.92082E-06   -0.22524E-06  3200   0.134E-02
   1 F= -.92508455E+03 E0= -.92508455E+03  d E =-.804656-100
  in kB       6.80365    29.73980     5.14441     0.22391    -1.82335     0.17458
  largest force 352.0 meV/Å
point 2
DAV:  11    -0.925127398555E+03    0.18777E-06   -0.13544E-05  4148   0.138E-02
   1 F= -.92512740E+03 E0= -.92512740E+03  d E =-.633850E-57
  in kB       2.03236    13.15511     1.87962     0.51846     1.16972     0.01110
  largest force 28.7 meV/Å
point 3
DAV:   8    -0.925127410181E+03   -0.35158E-06   -0.28502E-05  5744   0.377E-02
   1 F= -.92512741E+03 E0= -.92512741E+03  d E =-.102272E-50
  in kB       2.59870    12.67914     2.48639     0.40858     1.13993     0.14239
  largest force 29.5 meV/Å
point 4
DAV:   7    -0.925127495323E+03   -0.20077E-05   -0.20880E-05  5320   0.148E-02
   1 F= -.92512750E+03 E0= -.92512750E+03  d E =-.346102E-44
  in kB       2.47929    12.93531     2.38160     0.34442     1.30403     0.07288
  largest force 13.0 meV/Å
point 5
DAV:  14    -0.925125804914E+03   -0.44820E-07   -0.42887E-07  2632   0.374E-03
   1 F= -.92512580E+03 E0= -.92512580E+03  d E =-.606116E-41
  in kB       1.70932    13.29205     1.64449     0.33428     1.65596    -0.10976
  largest force 63.1 meV/Å
point 6
DAV:  14    -0.925127944247E+03   -0.11097E-06   -0.87829E-07  2584   0.537E-03
   1 F= -.92512794E+03 E0= -.92512794E+03  d E =-.620543E-42
  in kB       2.27041    13.01330     2.17702     0.38336     1.34212     0.08446
  largest force 7.1 meV/Å
point 7
DAV:  14    -0.925128041320E+03    0.15556E-07   -0.13546E-07  2552   0.247E-03
   1 F= -.92512804E+03 E0= -.92512804E+03  d E =-.766988E-42
  in kB       2.21340    13.03935     2.07821     0.47319     1.30734     0.05502
  largest force 12.6 meV/Å
point 8
DAV:  14    -0.925128120573E+03   -0.29686E-08   -0.13016E-07  2408   0.324E-03
   1 F= -.92512812E+03 E0= -.92512812E+03  d E =-.713603E-42
  in kB       2.27244    12.96452     2.17406     0.45814     1.28939     0.06646
  largest force 5.4 meV/Å
point 9
DAV:  14    -0.925128139412E+03   -0.70431E-08   -0.61802E-08  2392   0.159E-03
   1 F= -.92512814E+03 E0= -.92512814E+03  d E =-.552270E-42
  in kB       2.35692    12.95303     2.23362     0.46718     1.25258     0.09026
  largest force 1.6 meV/Å
point 10
DAV:  14    -0.925128139458E+03   -0.26994E-08   -0.40434E-09  2288   0.329E-04
   1 F= -.92512814E+03 E0= -.92512814E+03  d E =-.629198E-42
  in kB       2.35383    12.95122     2.23018     0.46714     1.25299     0.09039
  largest force 1.4 meV/Å
```

The last point's cell, positions and forces are:

```
  volume of cell :      821.82
      direct lattice vectors                 reciprocal lattice vectors
     8.443084900 -0.002239600  0.002038400     0.118443992  0.021434341  0.007515982
    -1.702954100  9.408862000  0.004247900     0.000019744  0.106270559  0.034980726
    -0.040218800 -3.404883600 10.343972900    -0.000023349 -0.000047865  0.096658807

 POSITION                                       TOTAL-FORCE (eV/Angst)
 -----------------------------------------------------------------------------------
      0.46221      4.35423      4.37386         0.000049     -0.000278      0.000307
      6.23770      1.64751      5.97640        -0.000049      0.000278     -0.000307
      1.91122      2.79900      9.05604        -0.000147      0.000171     -0.000062
      6.34972     -2.12704      9.27529         0.000394     -0.000188      0.000178
     -1.07204      2.84034      9.14591         0.000036      0.000040     -0.000028
      4.78869      3.20274      1.29422         0.000147     -0.000171      0.000062
     -1.22499      4.81980      6.41960        -0.000070      0.000217      0.000152
      3.55150      1.60681      6.08771         0.000020     -0.000144      0.000258
     -0.89697      6.59601      4.47150         0.000190     -0.000112     -0.000239
      7.59688     -0.59427      5.87876        -0.000190      0.000112      0.000239
      5.91028      5.04757      9.64444         0.000071      0.000150      0.000288
      0.36527      5.88711      8.94440        -0.000310      0.000058     -0.000027
      4.73993      1.22188      3.80662        -0.000277     -0.000001     -0.000630
      3.70115     -0.47753      9.26871        -0.000287     -0.000011      0.000154
      6.26644      6.50346      1.13155         0.000137     -0.000328     -0.000396
      0.35019      8.12878      1.07497        -0.000394      0.000188     -0.000178
      6.33464      0.11463      1.40586         0.000310     -0.000058      0.000027
      4.99609     -0.64739      5.73632         0.000274      0.000249     -0.000468
      4.63729      2.78855      9.33881        -0.000033      0.000081     -0.000342
      2.06262      3.21319      1.01145         0.000033     -0.000081      0.000342
      6.20979      4.25989      4.05641        -0.000119     -0.000125      0.000182
      2.02549     -0.51732      4.07919        -0.000038      0.000022     -0.000307
      3.14841      4.39493      4.26255        -0.000020      0.000144     -0.000258
      0.49012      1.74185      6.29385         0.000119      0.000125     -0.000182
      2.99877      6.47927      1.08155         0.000287      0.000011     -0.000154
      7.77195      3.16140      1.20435        -0.000036     -0.000040      0.000028
      3.31404      5.02620      9.64536        -0.000007      0.000085      0.000031
      3.38587      0.97553      0.70490         0.000007     -0.000085     -0.000031
      1.70382      6.64913      4.61394        -0.000274     -0.000249      0.000468
      4.67358      7.59917      3.77511         0.000189     -0.000175     -0.000053
      0.43347     -0.50172      9.21871        -0.000137      0.000328      0.000396
      7.92491      1.18194      3.93066         0.000070     -0.000217     -0.000152
      1.95998      4.77986      6.54364         0.000277      0.000001      0.000630
      4.67442      6.51906      6.27107         0.000038     -0.000022      0.000307
      2.02633     -1.59743      6.57515        -0.000189      0.000175      0.000053
      0.78963      0.95417      0.70582        -0.000071     -0.000150     -0.000288
      3.17638      3.38665      9.86364         0.000055      0.000080     -0.000390
      6.07634      3.41949      9.90666        -0.000218      0.000164     -0.000258
      4.60172      5.94957     10.15994         0.000114     -0.000156     -0.000018
      2.09819      0.05217      0.19032        -0.000114      0.000156      0.000018
      7.70991      1.03821      5.52544         0.000127     -0.000124      0.000026
      4.84684      0.96069      5.39937        -0.000059      0.000025     -0.000108
     -1.01000      4.96353      4.82482        -0.000127      0.000124     -0.000026
      1.85307      5.04105      4.95089         0.000059     -0.000025      0.000108
      0.36613      7.57472      4.99052        -0.000006      0.000008     -0.000099
      6.33378     -1.57298      5.35974         0.000006     -0.000008      0.000099
      3.52353      2.61509      0.48662        -0.000055     -0.000080      0.000390
      0.62357      2.58224      0.44360         0.000218     -0.000164      0.000258
      0.00487     -2.52896      7.77100        -0.001174      0.000506      0.000521
      6.69504      8.53070      2.57926         0.001174     -0.000506     -0.000521
      4.59441      5.35952      2.54016        -0.000210     -0.000087      0.000372
      2.10550      0.64222      7.81010         0.000210      0.000087     -0.000372
      0.30406      3.73074      7.64439        -0.000109      0.000258     -0.000098
      6.39585      2.27100      2.70587         0.000109     -0.000258      0.000098
      2.02920      1.86088      4.19405        -0.000215     -0.000018     -0.000060
      0.46252      5.88259      0.73325        -0.000104      0.000408     -0.000227
      6.23739      0.11915      9.61701         0.000104     -0.000408      0.000227
      4.67072      4.14086      6.15621         0.000215      0.000018      0.000060
      4.42572     -0.84263      2.55785        -0.000085     -0.000036      0.000145
      2.27420      6.84437      7.79240         0.000085      0.000036     -0.000145
 -----------------------------------------------------------------------------------
    total drift:                                0.000000      0.000000      0.000000
```

Strain 3 is ε₃ = 1%.

```
point 1
DAV:  10    -0.925086672176E+03    0.72369E-06   -0.24899E-06  3184   0.124E-02
   1 F= -.92508667E+03 E0= -.92508667E+03  d E =-.178506E-45
  in kB      -9.48664    -8.14419   -32.11193    -0.22329     1.49275     0.08493
  largest force 480.4 meV/Å
point 2
DAV:  10    -0.925126745717E+03    0.49712E-06   -0.53250E-06  3552   0.153E-02
   1 F= -.92512675E+03 E0= -.92512675E+03  d E =-.118298E-50
  in kB      -4.87741    -4.95801   -11.63523    -0.17004     0.02746     0.23712
  largest force 96.9 meV/Å
point 3
DAV:  12    -0.925118219272E+03   -0.60064E-06   -0.23283E-06  3072   0.109E-02
   1 F= -.92511822E+03 E0= -.92511822E+03  d E =-.213196E-47
  in kB      -6.46084    -4.91717    -9.72776    -0.30869     1.14204    -0.32879
  largest force 159.5 meV/Å
point 4
DAV:  11    -0.925134911863E+03    0.22841E-05   -0.37017E-06  3280   0.152E-02
   1 F= -.92513491E+03 E0= -.92513491E+03  d E =-.789308E-40
  in kB      -6.25148    -5.15573   -13.73493    -0.15012     0.72013    -0.07498
  largest force 27.4 meV/Å
point 5
DAV:  14    -0.925135333551E+03    0.79410E-07   -0.89018E-07  2640   0.574E-03
   1 F= -.92513533E+03 E0= -.92513533E+03  d E =-.186240E-38
  in kB      -6.02439    -5.29397   -13.60188    -0.20089     0.65558    -0.09928
  largest force 20.8 meV/Å
point 6
DAV:  14    -0.925135641490E+03   -0.43809E-07   -0.20686E-07  2440   0.298E-03
   1 F= -.92513564E+03 E0= -.92513564E+03  d E =-.231372E-38
  in kB      -6.12813    -5.25840   -13.42099    -0.13861     0.65444    -0.11133
  largest force 2.2 meV/Å
point 7
DAV:  14    -0.925135641524E+03    0.34124E-08   -0.36874E-09  2408   0.318E-04
   1 F= -.92513564E+03 E0= -.92513564E+03  d E =-.445194E-38
  in kB      -6.12512    -5.25561   -13.41803    -0.13852     0.65432    -0.11155
  largest force 2.1 meV/Å
```

The last point's cell, positions and forces are:

```
  volume of cell :      838.42
      direct lattice vectors                 reciprocal lattice vectors
     8.443084900 -0.002262200  0.002058800     0.118443992  0.021219997  0.007441566
    -1.702954100  9.503901000  0.004290400     0.000019743  0.105207854  0.034634382
    -0.040218800 -3.439276400 10.447412600    -0.000023349 -0.000047387  0.095701790

 POSITION                                       TOTAL-FORCE (eV/Angst)
 -----------------------------------------------------------------------------------
      0.45821      4.41913      4.42962        -0.000296      0.000617      0.000258
      6.24170      1.64323      6.02415         0.000296     -0.000617     -0.000258
      1.91680      2.84094      9.14376         0.000039      0.000401     -0.001216
      6.34655     -2.16209      9.38503         0.000288     -0.000227      0.000278
     -1.06782      2.90413      9.24268        -0.000524      0.000829     -0.001005
      4.78311      3.22142      1.31000        -0.000039     -0.000401      0.001216
     -1.22634      4.87391      6.47946        -0.001222      0.000162      0.001479
      3.55303      1.58569      6.14248         0.000526      0.000169      0.000207
     -0.90045      6.66747      4.54423         0.000018     -0.001294      0.000376
      7.60037     -0.60511      5.90953        -0.000018      0.001294     -0.000376
      5.90644      5.10117      9.75385         0.000142     -0.000013      0.000283
      0.36912      5.95554      9.03943         0.000020      0.000240     -0.001032
      4.75247      1.22281      3.84984        -0.000408      0.000036     -0.002102
      3.70435     -0.49953      9.37420        -0.000756      0.000225      0.000390
      6.26709      6.58541      1.13459        -0.000275     -0.000225     -0.000352
      0.35336      8.22445      1.06873        -0.000288      0.000227     -0.000278
      6.33079      0.10682      1.41434        -0.000020     -0.000240      0.001032
      5.00454     -0.65902      5.76708         0.000457      0.001073     -0.000499
      4.63872      2.83609      9.44458        -0.000030      0.000386     -0.000544
      2.06120      3.22627      1.00918         0.000030     -0.000386      0.000544
      6.20834      4.32996      4.10269        -0.000230      0.000224     -0.000010
      2.01591     -0.53386      4.13870        -0.000325     -0.000564     -0.000018
      3.14688      4.47667      4.31128        -0.000526     -0.000169     -0.000207
      0.49158      1.73241      6.35108         0.000230     -0.000224      0.000010
      2.99556      6.56190      1.07956         0.000756     -0.000225     -0.000390
      7.76773      3.15823      1.21108         0.000524     -0.000829      0.001005
      3.31147      5.07818      9.74946         0.000701      0.000137     -0.000416
      3.38844      0.98419      0.70430        -0.000701     -0.000137      0.000416
      1.69537      6.72139      4.68668        -0.000457     -0.001073      0.000499
      4.67675      7.66858      3.80761         0.000258      0.000048     -0.000567
      0.43283     -0.52305      9.31918         0.000275      0.000225      0.000352
      7.92625      1.18845      3.97430         0.001222     -0.000162     -0.001479
      1.94744      4.83955      6.60392         0.000408     -0.000036      0.002102
      4.68401      6.59622      6.31507         0.000325      0.000564      0.000018
      2.02316     -1.60622      6.64615        -0.000258     -0.000048      0.000567
      0.79347      0.96119      0.69991        -0.000142      0.000013     -0.000283
      3.17663      3.43626      9.96277         0.000221      0.000126     -0.000702
      6.07579      3.47025     10.01086        -0.000819     -0.000279     -0.001591
      4.59759      6.00466     10.26801        -0.000455     -0.000030     -0.000587
      2.10232      0.05771      0.18575         0.000455      0.000030      0.000587
      7.71127      1.03078      5.57152        -0.000277      0.000049      0.000030
      4.85296      0.95358      5.44560        -0.000453      0.000813     -0.000412
     -1.01136      5.03159      4.88225         0.000277     -0.000049     -0.000030
      1.84696      5.10878      5.00816         0.000453     -0.000813      0.000412
      0.36061      7.65440      5.05816        -0.000176     -0.000243     -0.000636
      6.33931     -1.59203      5.39560         0.000176      0.000243      0.000636
      3.52328      2.62611      0.49099        -0.000221     -0.000126      0.000702
      0.62412      2.59211      0.44291         0.000819      0.000279      0.001591
      0.00193     -2.55863      7.85310        -0.000717      0.000314      0.000388
      6.69799      8.62099      2.60066         0.000717     -0.000314     -0.000388
      4.58881      5.41455      2.54696        -0.000382      0.000731     -0.000102
      2.11110      0.64782      7.90680         0.000382     -0.000731      0.000102
      0.30115      3.76695      7.70883         0.000371      0.000464     -0.001143
      6.39876      2.29541      2.74493        -0.000371     -0.000464      0.001143
      2.02659      1.85285      4.27727         0.000564      0.000196      0.000269
      0.46070      5.97379      0.71322        -0.000161      0.000459     -0.001311
      6.23921      0.08857      9.74054         0.000161     -0.000459      0.001311
      4.67333      4.20951      6.17649        -0.000564     -0.000196     -0.000269
      4.43989     -0.84486      2.58405        -0.000200      0.000117     -0.001082
      2.26002      6.90722      7.86971         0.000200     -0.000117      0.001082
 -----------------------------------------------------------------------------------
    total drift:                                0.000000      0.000000     -0.000000
```

Strain 3 reversed is ε₃ = −1%.

```
point 1
DAV:  10    -0.925082783056E+03    0.94911E-06   -0.27722E-06  3192   0.140E-02
   1 F= -.92508278E+03 E0= -.92508278E+03  d E =-.126523E-99
  in kB       6.75405     5.32622    30.59986     0.43371    -1.48333    -0.23457
  largest force 532.8 meV/Å
point 2
DAV:  10    -0.925134249160E+03    0.16154E-05   -0.61520E-06  3416   0.132E-02
   1 F= -.92513425E+03 E0= -.92513425E+03  d E =-.150313E-44
  in kB       3.40039     2.42726    11.24411     0.31096    -0.72804    -0.05663
  largest force 38.1 meV/Å
point 3
DAV:   7    -0.925134668569E+03   -0.80386E-06   -0.25147E-05  5736   0.163E-02
   1 F= -.92513467E+03 E0= -.92513467E+03  d E =-.800649E-38
  in kB       3.35249     2.33651    10.26062     0.37682    -0.46199     0.04764
  largest force 7.3 meV/Å
point 4
DAV:   8    -0.925134192718E+03    0.15853E-05   -0.15194E-05  4984   0.292E-02
   1 F= -.92513419E+03 E0= -.92513419E+03  d E =-.514819E-34
  in kB       3.19200     2.27014     9.89703     0.46814    -0.20735     0.16635
  largest force 13.6 meV/Å
point 5
DAV:  14    -0.925134647265E+03    0.28158E-08   -0.10305E-07  2432   0.225E-03
   1 F= -.92513465E+03 E0= -.92513465E+03  d E =-.105634E-32
  in kB       3.28751     2.33019    10.24634     0.40942    -0.36168     0.08057
  largest force 3.7 meV/Å
point 6
DAV:  14    -0.925134680124E+03   -0.89640E-08   -0.73531E-08  2432   0.160E-03
   1 F= -.92513468E+03 E0= -.92513468E+03  d E =-.397190E-32
  in kB       3.27089     2.32337    10.23358     0.40964    -0.36415     0.07871
  largest force 2.5 meV/Å
point 7
DAV:  14    -0.925134705156E+03   -0.99026E-08   -0.94052E-08  2432   0.186E-03
   1 F= -.92513471E+03 E0= -.92513471E+03  d E =-.575322E-32
  in kB       3.27230     2.31982    10.31298     0.38525    -0.41308     0.04900
  largest force 2.5 meV/Å
point 8
DAV:  14    -0.925134705202E+03   -0.12151E-08   -0.45912E-09  2312   0.381E-04
   1 F= -.92513471E+03 E0= -.92513471E+03  d E =-.624240E-32
  in kB       3.27223     2.32106    10.31296     0.38559    -0.41288     0.04856
  largest force 2.6 meV/Å
```

The last point's cell, positions and forces are:

```
  volume of cell :      821.82
      direct lattice vectors                 reciprocal lattice vectors
     8.443084900 -0.002262200  0.002018000     0.118443992  0.021219997  0.007591901
    -1.702954100  9.503901000  0.004205400     0.000019744  0.105207854  0.035334067
    -0.040218800 -3.439276400 10.240533200    -0.000023349 -0.000047387  0.097635159

 POSITION                                       TOTAL-FORCE (eV/Angst)
 -----------------------------------------------------------------------------------
      0.45611      4.41627      4.30359        -0.000071     -0.000296     -0.000302
      6.24380      1.64609      5.94317         0.000071      0.000296      0.000302
      1.91020      2.83430      8.95405         0.000249     -0.000496     -0.000092
      6.35377     -2.15962      9.18153        -0.000185     -0.000123     -0.000716
     -1.07422      2.87465      9.04076         0.000109      0.000195      0.000152
      4.78971      3.22807      1.29270        -0.000249      0.000496      0.000092
     -1.22388      4.87539      6.35783        -0.000082     -0.001186      0.001523
      3.55679      1.61517      6.05404         0.000085     -0.000377      0.000408
     -0.89741      6.66417      4.41987        -0.000268     -0.000627      0.000174
      7.59732     -0.60181      5.82688         0.000268      0.000627     -0.000174
      5.90908      5.09278      9.53888         0.000369     -0.000468      0.000042
      0.36706      5.95392      8.84879        -0.000447     -0.000573     -0.001209
      4.73900      1.23154      3.77656        -0.000062      0.000951     -0.000632
      3.71045     -0.50438      9.16887         0.000147      0.000279     -0.000909
      6.27623      6.58306      1.12524         0.000698      0.000096      0.001760
      0.34614      8.22199      1.06523         0.000185      0.000123      0.000716
      6.33286      0.10845      1.39797         0.000447      0.000573      0.001209
      4.99917     -0.64975      5.69119         0.000036      0.000295     -0.000302
      4.63376      2.83053      9.24034         0.000360     -0.000668      0.000436
      2.06615      3.23184      1.00642        -0.000360      0.000668     -0.000436
      6.20533      4.31868      4.00536        -0.000075      0.000140     -0.000570
      2.02271     -0.52833      4.04093        -0.000063     -0.000160     -0.000096
      3.14312      4.44719      4.19272        -0.000085      0.000377     -0.000408
      0.49458      1.74368      6.24140         0.000075     -0.000140      0.000570
      2.98946      6.56674      1.07788        -0.000147     -0.000279      0.000909
      7.77413      3.18772      1.20600        -0.000109     -0.000195     -0.000152
      3.31483      5.07501      9.53544         0.000128     -0.000320      0.000249
      3.38508      0.98735      0.71132        -0.000128      0.000320     -0.000249
      1.70074      6.71211      4.55557        -0.000036     -0.000295      0.000302
      4.66937      7.67995      3.72878         0.000230     -0.000059     -0.001255
      0.42369     -0.52070      9.12152        -0.000698     -0.000096     -0.001760
      7.92379      1.18697      3.88893         0.000082      0.001186     -0.001523
      1.96091      4.83083      6.47020         0.000062     -0.000951      0.000632
      4.67721      6.59069      6.20582         0.000063      0.000160      0.000096
      2.03054     -1.61759      6.51798        -0.000230      0.000059      0.001255
      0.79084      0.96958      0.70788        -0.000369      0.000468     -0.000042
      3.17210      3.43501      9.75646         0.000688      0.001076     -0.002272
      6.07570      3.46134      9.79719        -0.000288     -0.000145     -0.001843
      4.60183      6.00164     10.05082         0.000101     -0.000340     -0.001077
      2.09808      0.06072      0.19594        -0.000101      0.000340      0.001077
      7.71105      1.03481      5.48225         0.000707     -0.000316      0.000297
      4.85061      0.96504      5.36764         0.000428     -0.000269      0.000768
     -1.01114      5.02755      4.76451        -0.000707      0.000316     -0.000297
      1.84930      5.09733      4.87912        -0.000428      0.000269     -0.000768
      0.36717      7.64630      4.93492        -0.000236     -0.000110     -0.001033
      6.33275     -1.58393      5.31184         0.000236      0.000110      0.001033
      3.52782      2.62735      0.49030        -0.000688     -0.001076      0.002272
      0.62421      2.60102      0.44956         0.000288      0.000145      0.001843
      0.01221     -2.56036      7.69174         0.000428      0.000635      0.000954
      6.68770      8.62272      2.55501        -0.000428     -0.000635     -0.000954
      4.59705      5.42249      2.49480        -0.000924      0.000052      0.000138
      2.10286      0.63987      7.75195         0.000924     -0.000052     -0.000138
      0.31045      3.77009      7.55545         0.000271     -0.000441      0.000549
      6.38946      2.29228      2.69130        -0.000271      0.000441     -0.000549
      2.03419      1.86336      4.16456        -0.000112      0.000207      0.000194
      0.45039      5.96671      0.73737        -0.000135      0.000181     -0.000998
      6.24952      0.09566      9.50939         0.000135     -0.000181      0.000998
      4.66573      4.19901      6.08220         0.000112     -0.000207     -0.000194
      4.42843     -0.84978      2.53845         0.000499      0.000253     -0.000556
      2.27148      6.91214      7.70831        -0.000499     -0.000253      0.000556
 -----------------------------------------------------------------------------------
    total drift:                               -0.000000      0.000000     -0.000000
```

Strain 4 is ε₄ = 1.5%.

```
point 1
DAV:  10    -0.925120492569E+03    0.12932E-05   -0.29996E-06  3216   0.154E-02
   1 F= -.92512049E+03 E0= -.92512049E+03  d E =-.442192-108
  in kB      -4.16587     1.35905     0.63792    -0.32715   -11.76072    -0.40873
  largest force 395.0 meV/Å
point 2
DAV:  11    -0.925148531578E+03   -0.15136E-05   -0.22009E-05  4904   0.146E-02
   1 F= -.92514853E+03 E0= -.92514853E+03  d E =-.343325E-63
  in kB      -1.14267    -3.21366    -1.02768    -0.61478    -3.42226    -0.41895
  largest force 74.8 meV/Å
point 3
DAV:  12    -0.925105464754E+03    0.89834E-06   -0.29226E-06  3272   0.146E-02
   1 F= -.92510546E+03 E0= -.92510546E+03  d E =-.446163E-50
  in kB       1.75739    -4.29900     0.18214    -0.22018    -0.34370     0.23372
  largest force 259.2 meV/Å
point 4
DAV:  12    -0.925152796588E+03   -0.23740E-06   -0.21465E-06  3056   0.946E-03
   1 F= -.92515280E+03 E0= -.92515280E+03  d E =-.320518E-42
  in kB      -0.67637    -2.97075    -0.75125    -0.40534    -3.51652    -0.21396
  largest force 13.1 meV/Å
point 5
DAV:  14    -0.925152866568E+03   -0.23771E-07   -0.13563E-07  2464   0.199E-03
   1 F= -.92515287E+03 E0= -.92515287E+03  d E =-.328868E-34
  in kB      -0.88324    -3.11370    -0.89138    -0.37788    -3.44253    -0.23692
  largest force 2.5 meV/Å
point 6
DAV:  14    -0.925152866604E+03    0.45329E-08   -0.44731E-09  2432   0.306E-04
   1 F= -.92515287E+03 E0= -.92515287E+03  d E =-.341080E-31
  in kB      -0.87971    -3.11006    -0.88789    -0.37798    -3.44242    -0.23717
  largest force 2.4 meV/Å
```

The last point's cell, positions and forces are:

```
  volume of cell :      830.07
      direct lattice vectors                 reciprocal lattice vectors
     8.443084900 -0.002246900  0.002021400     0.118443992  0.021164818  0.007357246
    -1.702954100  9.503932900  0.075527200     0.000019744  0.104951401  0.034193590
    -0.040218800 -3.361696600 10.318178300    -0.000023348 -0.000772372  0.096664600

 POSITION                                       TOTAL-FORCE (eV/Angst)
 -----------------------------------------------------------------------------------
      0.45986      4.46425      4.41575         0.000219      0.001042     -0.000423
      6.24005      1.67574      5.97998        -0.000219     -0.001042      0.000423
      1.91783      2.90070      9.08085         0.000208      0.000137      0.000111
      6.34733     -2.08399      9.25026         0.000245     -0.001100      0.000811
     -1.07493      2.96008      9.18523         0.000214     -0.000148      0.000873
      4.78208      3.23929      1.31487        -0.000208     -0.000137     -0.000111
     -1.22881      4.91853      6.46527        -0.000185      0.000298      0.001150
      3.55655      1.63635      6.09122        -0.000547      0.000024      0.000528
     -0.89647      6.71150      4.53713        -0.000153      0.000460      0.000202
      7.59638     -0.57151      5.85860         0.000153     -0.000460     -0.000202
      5.90586      5.17488      9.68285         0.000704      0.000695     -0.000114
      0.36782      6.02714      8.99784         0.000217     -0.000026      0.000462
      4.74513      1.25719      3.80380         0.000465     -0.000947     -0.000478
      3.72163     -0.43094      9.25245         0.000158     -0.000515     -0.000123
      6.27811      6.59911      1.20136         0.000063      0.000525      0.000290
      0.35258      8.22398      1.14547        -0.000245      0.001100     -0.000811
      6.33210      0.11285      1.39789        -0.000217      0.000026     -0.000462
      5.00167     -0.62228      5.71533         0.000187     -0.000110      0.000137
      4.63666      2.90755      9.39381        -0.000036     -0.001227      0.000357
      2.06326      3.23244      1.00192         0.000036      0.001227     -0.000357
      6.21455      4.36163      4.09503        -0.001174      0.000936     -0.000320
      2.02200     -0.48535      4.07254        -0.000035     -0.001442      0.000886
      3.14337      4.50364      4.30450         0.000547     -0.000024     -0.000528
      0.48536      1.77836      6.30069         0.001174     -0.000936      0.000320
      2.97828      6.57093      1.14328        -0.000158      0.000515      0.000123
      7.77485      3.17991      1.21050        -0.000214      0.000148     -0.000873
      3.31186      5.15118      9.68056         0.001136      0.000349     -0.001655
      3.38805      0.98880      0.71517        -0.001136     -0.000349      0.001655
      1.69824      6.76227      4.68040        -0.000187      0.000110     -0.000137
      4.67376      7.69378      3.82990        -0.000326      0.000226     -0.000505
      0.42180     -0.45912      9.19437        -0.000063     -0.000525     -0.000290
      7.92872      1.22146      3.93045         0.000185     -0.000298     -0.001150
      1.95478      4.88280      6.59192        -0.000465      0.000947      0.000478
      4.67791      6.62534      6.32319         0.000035      0.001442     -0.000886
      2.02616     -1.55379      6.56582         0.000326     -0.000226      0.000505
      0.79406      0.96511      0.71287        -0.000704     -0.000695      0.000114
      3.16923      3.51003      9.89789        -0.000104     -0.000809     -0.000334
      6.07651      3.54609      9.94890         0.000119     -0.000501      0.000213
      4.59746      6.08081     10.19813         0.000307      0.000795     -0.000693
      2.10245      0.05918      0.19759        -0.000307     -0.000795      0.000693
      7.71078      1.06710      5.52574        -0.000936     -0.000653      0.000690
      4.85045      0.99222      5.39707         0.001268      0.000059      0.000933
     -1.01087      5.07289      4.86999         0.000936      0.000653     -0.000690
      1.84946      5.14777      4.99866        -0.001268     -0.000059     -0.000933
      0.36502      7.69843      5.05406         0.000131      0.000258     -0.001409
      6.33489     -1.55844      5.34167        -0.000131     -0.000258      0.001409
      3.53068      2.62996      0.49783         0.000104      0.000809      0.000334
      0.62340      2.59390      0.44683        -0.000119      0.000501     -0.000213
      0.00889     -2.50245      7.74872         0.000471      0.000001     -0.000225
      6.69102      8.64244      2.64701        -0.000471     -0.000001      0.000225
      4.59192      5.42781      2.56319        -0.001386      0.001076      0.000288
      2.10799      0.71218      7.83254         0.001386     -0.001076     -0.000288
      0.30452      3.81792      7.67190         0.000590      0.000515     -0.000324
      6.39539      2.32207      2.72383        -0.000590     -0.000515      0.000324
      2.02618      1.90046      4.21797         0.000719     -0.000053     -0.001720
      0.45340      5.96974      0.80393         0.000709     -0.000035      0.002257
      6.24651      0.17025      9.59179        -0.000709      0.000035     -0.002257
      4.67373      4.23953      6.17775        -0.000719      0.000053      0.001720
      4.43331     -0.82920      2.55715        -0.000365      0.000343      0.000555
      2.26660      6.96919      7.83857         0.000365     -0.000343     -0.000555
 -----------------------------------------------------------------------------------
    total drift:                                0.000000     -0.000000     -0.000000
```

Strain 4 reversed is ε₄ = −1.5%.

```
point 1
DAV:  10    -0.925119379943E+03    0.17370E-05   -0.38626E-06  3216   0.173E-02
   1 F= -.92511938E+03 E0= -.92511938E+03  d E =-.753596E-89
  in kB       1.21062    -4.16979    -3.82712     0.54095    11.86925     0.29968
  largest force 371.0 meV/Å
point 2
DAV:  11    -0.925148755386E+03    0.84085E-06   -0.91881E-06  4064   0.133E-02
   1 F= -.92514876E+03 E0= -.92514876E+03  d E =-.733125E-57
  in kB      -1.45192     0.14742    -1.87736     0.51905     3.28053     0.35681
  largest force 69.0 meV/Å
point 3
DAV:  10    -0.925148373517E+03   -0.24673E-06   -0.12172E-05  4440   0.149E-02
   1 F= -.92514837E+03 E0= -.92514837E+03  d E =-.101516E-48
  in kB      -3.40191     0.28852    -3.19290     0.78654     3.33976    -0.08961
  largest force 74.9 meV/Å
point 4
DAV:   9    -0.925150401541E+03    0.91637E-06   -0.16271E-05  4936   0.159E-02
   1 F= -.92515040E+03 E0= -.92515040E+03  d E =-.242081E-44
  in kB      -1.76777     0.19397    -2.31009     0.53908     3.53063     0.28798
  largest force 29.0 meV/Å
point 5
DAV:  14    -0.925151012802E+03   -0.77598E-07   -0.10685E-06  2576   0.547E-03
   1 F= -.92515101E+03 E0= -.92515101E+03  d E =-.157901E-41
  in kB      -2.25921    -0.07830    -2.54762     0.62997     3.81182     0.07199
  largest force 7.0 meV/Å
point 6
DAV:  14    -0.925151090753E+03   -0.76398E-09   -0.14712E-07  2432   0.234E-03
   1 F= -.92515109E+03 E0= -.92515109E+03  d E =-.463715E-41
  in kB      -2.22136    -0.03092    -2.51157     0.64168     3.75868     0.10067
  largest force 3.2 meV/Å
point 7
DAV:  14    -0.925151103229E+03   -0.73196E-08   -0.57503E-08  2432   0.146E-03
   1 F= -.92515110E+03 E0= -.92515110E+03  d E =-.129943E-40
  in kB      -2.20175    -0.02952    -2.47782     0.61626     3.74197     0.10456
  largest force 1.7 meV/Å
point 8
DAV:  14    -0.925151103239E+03    0.17244E-08   -0.20548E-09  2336   0.288E-04
   1 F= -.92515110E+03 E0= -.92515110E+03  d E =-.218744E-40
  in kB      -2.20165    -0.03043    -2.47849     0.61656     3.74264     0.10466
  largest force 1.7 meV/Å
```

The last point's cell, positions and forces are:

```
  volume of cell :      830.07
      direct lattice vectors                 reciprocal lattice vectors
     8.443084900 -0.002277500  0.002055400     0.118443992  0.021277564  0.007675564
    -1.702954100  9.503869100 -0.067031400     0.000019744  0.105476143  0.035771797
    -0.040218800 -3.516856200 10.369767500    -0.000023349  0.000677593  0.096663889

 POSITION                                       TOTAL-FORCE (eV/Angst)
 -----------------------------------------------------------------------------------
      0.45426      4.37155      4.31743         0.000210     -0.000092      0.000604
      6.24566      1.61318      5.98737        -0.000210      0.000092     -0.000604
      1.90850      2.77587      9.01698         0.000108      0.000472     -0.000374
      6.35402     -2.23829      9.31509        -0.000437      0.000231      0.000119
     -1.06760      2.81812      9.09816        -0.000191      0.000813     -0.001021
      4.79141      3.20886      1.28781        -0.000108     -0.000472      0.000374
     -1.22166      4.83083      6.37219        -0.000211      0.000570      0.000157
      3.55284      1.56357      6.10518        -0.000006     -0.000415      0.000315
     -0.90134      6.62059      4.42722         0.000203      0.000181     -0.000118
      7.60125     -0.63586      5.87757        -0.000203     -0.000181      0.000118
      5.90989      5.01820      9.61046        -0.000551      0.000610     -0.000332
      0.36792      5.88222      8.89066         0.000278      0.000131     -0.000051
      4.74641      1.19774      3.82263        -0.000230     -0.000954      0.000315
      3.69291     -0.57376      9.29085        -0.000172      0.000248      0.000585
      6.26450      6.56786      1.05816        -0.000062     -0.000109     -0.000912
      0.34590      8.22303      0.98970         0.000437     -0.000231     -0.000119
      6.33200      0.10252      1.41413        -0.000278     -0.000131      0.000051
      5.00188     -0.68663      5.74280         0.000324     -0.000292      0.000242
      4.63487      2.75909      9.29052        -0.000163      0.000623     -0.000616
      2.06504      3.22564      1.01427         0.000163     -0.000623      0.000616
      6.19869      4.28827      4.01316        -0.000111     -0.000063     -0.000035
      2.01701     -0.57693      4.10572        -0.000193     -0.000232     -0.000120
      3.14707      4.42117      4.19962         0.000006      0.000415     -0.000315
      0.50122      1.69646      6.29163         0.000111      0.000063      0.000035
      3.00700      6.55850      1.01394         0.000172     -0.000248     -0.000585
      7.76751      3.16661      1.20663         0.000191     -0.000813      0.001021
      3.31446      5.00271      9.60431        -0.000403      0.000469      0.000241
      3.38545      0.98203      0.70048         0.000403     -0.000469     -0.000241
      1.69804      6.67136      4.56199        -0.000324      0.000292     -0.000242
      4.67209      7.65395      3.70684         0.000065      0.000175      0.000183
      0.43541     -0.58313      9.24663         0.000062      0.000109      0.000912
      7.92157      1.15390      3.93261         0.000211     -0.000570     -0.000157
      1.95350      4.78700      6.48216         0.000230      0.000954     -0.000315
      4.68291      6.56166      6.19907         0.000193      0.000232      0.000120
      2.02782     -1.66922      6.59795        -0.000065     -0.000175     -0.000183
      0.79002      0.96653      0.69434         0.000551     -0.000610      0.000332
      3.17908      3.36209      9.82108         0.000450     -0.000244     -0.000613
      6.07409      3.38455      9.85882        -0.000186      0.000034     -0.000600
      4.60255      5.92541     10.12043         0.000285     -0.000446      0.000395
      2.09736      0.05933      0.18436        -0.000285      0.000446     -0.000395
      7.71159      0.99789      5.52785         0.000156     -0.000060      0.000305
      4.85313      0.92633      5.41608         0.000156      0.000147      0.000493
     -1.01168      4.98684      4.77694        -0.000156      0.000060     -0.000305
      1.84678      5.05841      4.88871        -0.000156     -0.000147     -0.000493
      0.36304      7.60268      4.93878         0.000008     -0.000541     -0.000089
      6.33687     -1.61795      5.36601        -0.000008      0.000541      0.000089
      3.52083      2.62265      0.48371        -0.000450      0.000244      0.000613
      0.62582      2.60018      0.44597         0.000186     -0.000034      0.000600
      0.00584     -2.61566      7.79617         0.000202      0.000648      0.000439
      6.69407      8.60039      2.50862        -0.000202     -0.000648     -0.000439
      4.59303      5.40782      2.47767        -0.000203     -0.000047      0.000069
      2.10688      0.57691      7.82712         0.000203      0.000047     -0.000069
      0.30704      3.71961      7.59281         0.000162      0.000238     -0.000567
      6.39287      2.26512      2.71198        -0.000162     -0.000238      0.000567
      2.03412      1.81530      4.22523         0.000157     -0.000088     -0.001026
      0.45604      5.97137      0.64586         0.000423     -0.001496      0.000677
      6.24388      0.01336      9.65893        -0.000423      0.001496     -0.000677
      4.66580      4.16943      6.07956        -0.000157      0.000088      0.001026
      4.43431     -0.86612      2.56512         0.000664      0.000061      0.000366
      2.26560      6.85085      7.73967        -0.000664     -0.000061     -0.000366
 -----------------------------------------------------------------------------------
    total drift:                               -0.000000     -0.000000      0.000000
```

Strain 5 is ε₅ = 1.5%.

```
point 1
DAV:  10    -0.925113920355E+03    0.10173E-05   -0.27105E-06  3200   0.147E-02
   1 F= -.92511392E+03 E0= -.92511392E+03  d E =-.663563E-87
  in kB      -1.32142    -1.84655    -1.33487    -3.09487    -0.25999   -13.37817
  largest force 306.7 meV/Å
point 2
DAV:  11    -0.925141025898E+03   -0.12428E-05   -0.16974E-05  4408   0.120E-02
   1 F= -.92514103E+03 E0= -.92514103E+03  d E =-.894325E-40
  in kB      -1.71697    -1.86889    -1.78884     1.21545    -0.17563    -5.59485
  largest force 22.9 meV/Å
point 3
DAV:  10    -0.925141630008E+03    0.28720E-06   -0.90385E-06  3920   0.140E-02
   1 F= -.92514163E+03 E0= -.92514163E+03  d E =-.120111E-34
  in kB      -2.10604    -1.82557    -1.92290     1.61063     0.04390    -5.99661
  largest force 40.1 meV/Å
point 4
DAV:   8    -0.925142055698E+03    0.55625E-06   -0.54213E-06  3672   0.205E-02
   1 F= -.92514206E+03 E0= -.92514206E+03  d E =-.287140E-33
  in kB      -1.66065    -1.79453    -1.57478     1.36785    -0.17315    -6.17268
  largest force 12.7 meV/Å
point 5
DAV:  14    -0.925142169027E+03   -0.20475E-07   -0.20510E-07  2456   0.279E-03
   1 F= -.92514217E+03 E0= -.92514217E+03  d E =-.683200E-33
  in kB      -1.89895    -1.87873    -1.80016     1.32863    -0.08575    -6.07643
  largest force 7.0 meV/Å
point 6
DAV:  14    -0.925142221400E+03   -0.73851E-08   -0.91654E-08  2432   0.157E-03
   1 F= -.92514222E+03 E0= -.92514222E+03  d E =-.411822E-33
  in kB      -1.86950    -1.83321    -1.77704     1.39399    -0.07830    -6.07480
  largest force 1.6 meV/Å
point 7
DAV:  14    -0.925142221431E+03    0.45839E-09   -0.32946E-09  2408   0.318E-04
   1 F= -.92514222E+03 E0= -.92514222E+03  d E =-.430591E-33
  in kB      -1.86980    -1.83340    -1.77760     1.39359    -0.07852    -6.07540
  largest force 1.6 meV/Å
```

The last point's cell, positions and forces are:

```
  volume of cell :      830.07
      direct lattice vectors                 reciprocal lattice vectors
     8.443100200 -0.002262200  0.065361500     0.118394282  0.021219997  0.006628024
    -1.702922200  9.503901000 -0.008524300    -0.000242625  0.105207854  0.034982546
     0.037361000 -3.439276400 10.343671300    -0.000748332 -0.000047386  0.096664420

 POSITION                                       TOTAL-FORCE (eV/Angst)
 -----------------------------------------------------------------------------------
      0.49765      4.41557      4.36942         0.000010     -0.000400     -0.000026
      6.27989      1.64679      6.03109        -0.000010      0.000400      0.000026
      1.99806      2.83766      9.06878        -0.000070     -0.000326      0.000693
      6.41546     -2.16314      9.32933         0.000010      0.000419      0.000081
     -0.98597      2.88259      9.13530         0.000455      0.000017      0.000691
      4.77948      3.22471      1.33173         0.000070      0.000326     -0.000693
     -1.19055      4.85587      6.41376         0.000874     -0.000057     -0.000093
      3.59333      1.61162      6.12493        -0.000419     -0.000570      0.000164
     -0.85987      6.66284      4.49126         0.000035      0.000775     -0.000079
      7.63741     -0.60047      5.90925        -0.000035     -0.000775      0.000079
      5.98662      5.09971      9.67303        -0.000060     -0.000442      0.000555
      0.43141      5.95583      8.94760         0.000014     -0.000177      0.000424
      4.78982      1.21149      3.85373         0.000172      0.000168      0.000308
      3.78278     -0.48250      9.29121        -0.000079     -0.000153     -0.000163
      6.27570      6.60600      1.17574         0.000369     -0.000043     -0.000250
      0.36208      8.22551      1.07117        -0.000010     -0.000419     -0.000081
      6.34613      0.10653      1.45291        -0.000014      0.000177     -0.000424
      5.03852     -0.65283      5.78600        -0.000741     -0.000838     -0.000952
      4.72433      2.83084      9.38235         0.000189     -0.000071      0.000114
      2.05321      3.23152      1.01815        -0.000189      0.000071     -0.000114
      6.24235      4.33136      4.10224        -0.000253     -0.000134      0.000063
      2.05430     -0.53378      4.10271         0.000219      0.000466     -0.000069
      3.18421      4.45075      4.27557         0.000419      0.000570     -0.000164
      0.53519      1.73100      6.29827         0.000253      0.000134     -0.000063
      2.99475      6.54486      1.10930         0.000079      0.000153      0.000163
      7.76350      3.17977      1.26520        -0.000455     -0.000017     -0.000691
      3.39177      5.06911      9.68343         0.000371     -0.000264      0.000045
      3.38577      0.99325      0.71708        -0.000371      0.000264     -0.000045
      1.73902      6.71519      4.61451         0.000741      0.000838      0.000952
      4.69597      7.67564      3.80498        -0.000351     -0.000524     -0.000476
      0.50184     -0.54363      9.22477        -0.000369      0.000043      0.000250
      7.96809      1.20649      3.98675        -0.000874      0.000057      0.000093
      1.98772      4.85088      6.54678        -0.000172     -0.000168     -0.000308
      4.72324      6.59614      6.29779        -0.000219     -0.000466      0.000069
      2.08157     -1.61328      6.59553         0.000351      0.000524      0.000476
      0.79092      0.96265      0.72748         0.000060      0.000442     -0.000555
      3.25675      3.42622      9.89138        -0.000643     -0.000167     -0.000013
      6.15847      3.47168      9.94675        -0.000161      0.000037      0.000578
      4.67684      6.00083     10.19317        -0.000261      0.000178     -0.000004
      2.10070      0.06153      0.20733         0.000261     -0.000178      0.000004
      7.75211      1.03851      5.58029        -0.000588     -0.000131      0.000805
      4.89201      0.95864      5.44979         0.001402     -0.000123      0.000829
     -0.97458      5.02385      4.82022         0.000588      0.000131     -0.000805
      1.88553      5.10372      4.95072        -0.001402      0.000123     -0.000829
      0.40530      7.64825      4.99719        -0.000240     -0.000234     -0.000305
      6.37224     -1.58589      5.40332         0.000240      0.000234      0.000305
      3.52079      2.63614      0.50913         0.000643      0.000167      0.000013
      0.61907      2.59068      0.45376         0.000161     -0.000037     -0.000578
      0.06437     -2.56795      7.76375         0.000437     -0.000304     -0.000409
      6.71317      8.63031      2.63676        -0.000437      0.000304      0.000409
      4.61998      5.41946      2.55449         0.000041     -0.000172      0.000476
      2.15756      0.64290      7.84602        -0.000041      0.000172     -0.000476
      0.36748      3.76990      7.63393        -0.000149      0.000105      0.000871
      6.41005      2.29246      2.76657         0.000149     -0.000105     -0.000871
      2.07389      1.85813      4.23261        -0.000407     -0.000056      0.000333
      0.45801      5.97127      0.73427        -0.000071      0.001273     -0.000849
      6.31952      0.09109      9.66624         0.000071     -0.001273      0.000849
      4.70365      4.20424      6.16790         0.000407      0.000056     -0.000333
      2.74961      8.64827      2.58408         0.000277      0.000178      0.000473
      4.02793     -2.58590      7.81643        -0.000277     -0.000178     -0.000473
 -----------------------------------------------------------------------------------
    total drift:                               -0.000000      0.000000      0.000000
```

Strain 5 reversed is ε₅ = −1.5%.

```
point 1
DAV:  10    -0.925114671586E+03    0.13847E-05   -0.36472E-06  3200   0.166E-02
   1 F= -.92511467E+03 E0= -.92511467E+03  d E =-.120080E-93
  in kB      -1.23567    -1.14959    -1.80501     3.30898     0.44809    13.25932
  largest force 316.3 meV/Å
point 2
DAV:  11    -0.925141401369E+03   -0.85433E-06   -0.11726E-05  4088   0.115E-02
   1 F= -.92514140E+03 E0= -.92514140E+03  d E =-.247851E-71
  in kB      -1.63875    -1.68547    -2.19028    -1.08130     0.58122     5.60001
  largest force 34.3 meV/Å
point 3
DAV:  11    -0.925134168993E+03    0.38034E-06   -0.52122E-06  3392   0.102E-02
   1 F= -.92513417E+03 E0= -.92513417E+03  d E =-.445705E-60
  in kB      -0.08535    -0.89131    -0.16823    -1.66584    -0.25777     5.26306
  largest force 104.2 meV/Å
point 4
DAV:  11    -0.925142744935E+03    0.10575E-05   -0.16947E-06  2992   0.997E-03
   1 F= -.92514274E+03 E0= -.92514274E+03  d E =-.177174E-39
  in kB      -0.97098    -1.23527    -1.34967    -1.27540     0.21289     6.06442
  largest force 16.5 meV/Å
point 5
DAV:  14    -0.925142884049E+03   -0.54315E-07   -0.38139E-07  2456   0.400E-03
   1 F= -.92514288E+03 E0= -.92514288E+03  d E =-.601195E-40
  in kB      -1.26666    -1.35680    -1.51628    -1.12197     0.24781     6.03325
  largest force 11.6 meV/Å
point 6
DAV:  14    -0.925142982035E+03   -0.15185E-07   -0.12930E-07  2432   0.228E-03
   1 F= -.92514298E+03 E0= -.92514298E+03  d E =-.157783E-39
  in kB      -1.18828    -1.36310    -1.50944    -1.17651     0.25129     5.96369
  largest force 2.4 meV/Å
point 7
DAV:  14    -0.925142982077E+03   -0.19136E-08   -0.42333E-09  2408   0.403E-04
   1 F= -.92514298E+03 E0= -.92514298E+03  d E =-.168767E-39
  in kB      -1.18745    -1.36284    -1.50877    -1.17663     0.25165     5.96344
  largest force 2.1 meV/Å
```

The last point's cell, positions and forces are:

```
  volume of cell :      830.07
      direct lattice vectors                 reciprocal lattice vectors
     8.443069600 -0.002262200 -0.061284700     0.118507028  0.021219998  0.008404785
    -1.702986000  9.503901000  0.017020100     0.000282115  0.105207854  0.034982842
    -0.117798600 -3.439276400 10.344274500     0.000701631 -0.000047387  0.096664070

 POSITION                                       TOTAL-FORCE (eV/Angst)
 -----------------------------------------------------------------------------------
      0.41581      4.41985      4.36421         0.000106      0.000153      0.000233
      6.20648      1.64251      5.93580        -0.000106     -0.000153     -0.000233
      1.82897      2.83826      9.02951        -0.000316      0.000997     -0.001162
      6.28604     -2.15886      9.23599        -0.000512     -0.000419      0.000411
     -1.15653      2.89554      9.14781        -0.001008      0.000990     -0.000913
      4.79332      3.22411      1.27050         0.000316     -0.000997      0.001162
     -1.26087      4.89366      6.42373        -0.000397      0.000326     -0.000429
      3.51707      1.58932      6.07149         0.000882     -0.000231     -0.000166
     -0.93825      6.66905      4.47365         0.000153     -0.000795      0.000424
      7.56053     -0.60669      5.82636        -0.000153      0.000795     -0.000424
      5.82937      5.09360      9.62088        -0.001070      0.000165     -0.000430
      0.30453      5.95246      8.94100        -0.000008     -0.000404     -0.000464
      4.70143      1.24337      3.77285         0.000133     -0.001119      0.000039
      3.63102     -0.52371      9.25219        -0.000087      0.000182      0.001165
      6.26691      6.56081      1.08335        -0.000995      0.000629     -0.000736
      0.33625      8.22122      1.06402         0.000512      0.000419     -0.000411
      6.31775      0.10990      1.35901         0.000008      0.000404      0.000464
      4.96550     -0.65557      5.67174         0.001102      0.000574      0.000943
      4.54765      2.83595      9.30125        -0.000966      0.000118     -0.000466
      2.07464      3.22642      0.99876         0.000966     -0.000118      0.000466
      6.17065      4.31789      4.00590         0.000183      0.000407     -0.000796
      1.98471     -0.52904      4.07534         0.000069     -0.000188      0.000204
      3.10521      4.47304      4.22852        -0.000882      0.000231      0.000166
      0.45164      1.74448      6.29411        -0.000183     -0.000407      0.000796
      2.99127      6.58607      1.04782         0.000087     -0.000182     -0.001165
      7.77881      3.16682      1.15220         0.001008     -0.000990      0.000913
      3.23533      5.08507      9.60065        -0.000513     -0.000215      0.001430
      3.38696      0.97729      0.69936         0.000513      0.000215     -0.001430
      1.65678      6.71793      4.62827        -0.001102     -0.000574     -0.000943
      4.65003      7.67118      3.73182         0.000110      0.000015      0.000491
      0.35537     -0.49845      9.21666         0.000995     -0.000629      0.000736
      7.88315      1.16870      3.87628         0.000397     -0.000326      0.000429
      1.92086      4.81900      6.52716        -0.000133      0.001119     -0.000039
      4.63758      6.59140      6.22467        -0.000069      0.000188     -0.000204
      1.97225     -1.60881      6.56819        -0.000110     -0.000015     -0.000491
      0.79291      0.96876      0.67913         0.001070     -0.000165      0.000430
      3.09225      3.44627      9.82724         0.000847      0.000053      0.000295
      5.99247      3.45919      9.86082         0.000957     -0.000377     -0.000044
      4.52346      6.00588     10.12559         0.000730      0.000046      0.000220
      2.09883      0.05648      0.17442        -0.000730     -0.000046     -0.000220
      7.67098      1.02667      5.47320        -0.000044     -0.000111     -0.001197
      4.81210      0.96030      5.36336        -0.001657      0.000580     -0.001197
     -1.04870      5.03570      4.82681         0.000044      0.000111      0.001197
      1.81019      5.10206      4.93665         0.001657     -0.000580      0.001197
      0.32252      7.65275      4.99586         0.000332     -0.000179     -0.000077
      6.29977     -1.59039      5.30415        -0.000332      0.000179      0.000077
      3.53004      2.61609      0.47277        -0.000847     -0.000053     -0.000295
      0.62982      2.60317      0.43919        -0.000957      0.000377      0.000044
     -0.04927     -2.54968      7.78112        -0.000073      0.000794      0.000582
      6.67155      8.61204      2.51889         0.000073     -0.000794     -0.000582
      4.56440      5.41645      2.48632        -0.000187     -0.000290     -0.000176
      2.05789      0.64592      7.81369         0.000187      0.000290      0.000176
      0.24315      3.76598      7.62800         0.000471      0.000224     -0.000616
      6.37914      2.29638      2.67201        -0.000471     -0.000224      0.000616
      1.98766      1.85756      4.20867         0.000499     -0.000004     -0.000851
      0.45283      5.97001      0.71494         0.000284     -0.001181      0.001268
      6.16945      0.09235      9.58507        -0.000284      0.001181     -0.001268
      4.63462      4.20480      6.09134        -0.000499      0.000004      0.000851
      4.41527     -0.83950      2.52960        -0.000165     -0.000502     -0.000438
      2.20701      6.90186      7.77041         0.000165      0.000502      0.000438
 -----------------------------------------------------------------------------------
    total drift:                                0.000000      0.000000     -0.000000
```

Strain 6 is ε₆ = 1.5%.

```
point 1
DAV:  10    -0.925111181431E+03    0.70840E-06   -0.22797E-06  3192   0.139E-02
   1 F= -.92511118E+03 E0= -.92511118E+03  d E =-.115330-102
  in kB      -0.91701    -1.58934    -2.19687   -14.12091    -0.26334    -3.25634
  largest force 363.8 meV/Å
point 2
DAV:  11    -0.925142256068E+03    0.15373E-06   -0.12443E-05  4288   0.152E-02
   1 F= -.92514226E+03 E0= -.92514226E+03  d E =-.952897E-65
  in kB      -2.62445    -1.99914    -3.06761    -4.01883     0.26501     1.10701
  largest force 119.5 meV/Å
point 3
DAV:  14    -0.925094596646E+03   -0.11958E-05   -0.13943E-05  5104   0.110E-02
   1 F= -.92509460E+03 E0= -.92509460E+03  d E =-.214792E-49
  in kB       0.30733    -2.03492     0.20296    -0.15344    -1.65369     3.53902
  largest force 389.0 meV/Å
point 4
DAV:  12    -0.925148628942E+03   -0.78302E-06   -0.27635E-06  3200   0.126E-02
   1 F= -.92514863E+03 E0= -.92514863E+03  d E =-.135796E-46
  in kB      -1.81796    -1.83138    -2.14705    -4.53229    -0.33213     1.23339
  largest force 11.4 meV/Å
point 5
DAV:  14    -0.925148647604E+03    0.15301E-07   -0.28693E-07  2432   0.307E-03
   1 F= -.92514865E+03 E0= -.92514865E+03  d E =-.510082E-42
  in kB      -1.85639    -1.92116    -2.07540    -4.47662    -0.39048     1.22607
  largest force 5.0 meV/Å
point 6
DAV:  14    -0.925148675139E+03   -0.13264E-07   -0.12293E-07  2432   0.192E-03
   1 F= -.92514868E+03 E0= -.92514868E+03  d E =-.335883E-41
  in kB      -1.86243    -1.90247    -2.12375    -4.49569    -0.36448     1.23966
  largest force 1.7 meV/Å
point 7
DAV:  14    -0.925148675159E+03    0.16080E-08   -0.47219E-09  2408   0.399E-04
   1 F= -.92514868E+03 E0= -.92514868E+03  d E =-.125542E-40
  in kB      -1.85971    -1.89966    -2.12144    -4.49535    -0.36449     1.24007
  largest force 1.7 meV/Å
```

The last point's cell, positions and forces are:

```
  volume of cell :      830.07
      direct lattice vectors                 reciprocal lattice vectors
     8.443067900  0.061060900  0.002038400     0.118291497  0.020332811  0.007515982
    -1.631674800  9.491128800  0.004247900    -0.000769358  0.105213625  0.034980726
    -0.066013400 -3.439578000 10.343972900    -0.000022995 -0.000047214  0.096658807

 POSITION                                       TOTAL-FORCE (eV/Angst)
 -----------------------------------------------------------------------------------
      0.51955      4.42305      4.36455         0.000502      0.000242     -0.000119
      6.22583      1.68956      5.98571        -0.000502     -0.000242      0.000119
      1.96331      2.85720      9.04244        -0.000061      0.000010     -0.000031
      6.32283     -2.11184      9.28364        -0.000096      0.000067      0.000103
     -1.01887      2.87585      9.14031        -0.000133      0.000173     -0.000019
      4.78207      3.25541      1.30782         0.000061     -0.000010      0.000031
     -1.16756      4.87136      6.41658         0.000277     -0.000143     -0.000081
      3.53743      1.62895      6.10335         0.000033     -0.000027     -0.000016
     -0.84145      6.66299      4.47879        -0.000392      0.000022     -0.000100
      7.58683     -0.55037      5.87147         0.000392     -0.000022      0.000100
      5.95542      5.13884      9.64726        -0.000014     -0.000077     -0.000009
      0.42167      5.95850      8.94558        -0.000035     -0.000110      0.000079
      4.73570      1.26491      3.81560         0.000294      0.000119      0.000258
      3.68233     -0.47894      9.27919        -0.000068      0.000149      0.000040
      6.34299      6.62598      1.12913        -0.000051     -0.000040     -0.000242
      0.42255      8.22445      1.06661         0.000096     -0.000067     -0.000103
      6.32371      0.15412      1.40468         0.000035      0.000110     -0.000079
      4.98996     -0.61579      5.73167        -0.000285     -0.000133     -0.000100
      4.68839      2.87042      9.33870        -0.000032      0.000062     -0.000187
      2.05699      3.24219      1.01156         0.000032     -0.000062      0.000187
      6.26673      4.37582      4.05671        -0.000035     -0.000162     -0.000028
      2.00184     -0.51438      4.09043        -0.000005      0.000157     -0.000268
      3.20795      4.48367      4.24691        -0.000033      0.000027      0.000016
      0.47865      1.73679      6.29355         0.000035      0.000162      0.000028
      3.06305      6.59155      1.07107         0.000068     -0.000149     -0.000040
      7.76425      3.23676      1.20995         0.000133     -0.000173      0.000019
      3.36001      5.10558      9.63698         0.000002     -0.000291      0.000061
      3.38537      1.00703      0.71328        -0.000002      0.000291     -0.000061
      1.75542      6.72840      4.61859         0.000285      0.000133      0.000100
      4.73972      7.71196      3.76862         0.000023     -0.000075     -0.000244
      0.40239     -0.51337      9.22113         0.000051      0.000040      0.000242
      7.91294      1.24125      3.93368        -0.000277      0.000143      0.000081
      2.00968      4.84770      6.53466        -0.000294     -0.000119     -0.000258
      4.74354      6.62700      6.25983         0.000005     -0.000157      0.000268
      2.00566     -1.59935      6.58164        -0.000023      0.000075      0.000244
      0.78996      0.97377      0.70300         0.000014      0.000077      0.000009
      3.22134      3.46303      9.85247        -0.000083     -0.000024      0.000154
      6.12474      3.50789      9.90273         0.000048      0.000068      0.000193
      4.64236      6.03782     10.15759         0.000112      0.000170     -0.000102
      2.10302      0.07479      0.19267        -0.000112     -0.000170      0.000102
      7.69852      1.08632      5.52889         0.000128     -0.000273      0.000120
      4.83648      0.99705      5.40945         0.000307      0.000035      0.000406
     -0.95314      5.02629      4.82137        -0.000128      0.000273     -0.000120
      1.90890      5.11556      4.94081        -0.000307     -0.000035     -0.000406
      0.41708      7.65339      4.99567        -0.000007      0.000118      0.000058
      6.32830     -1.54078      5.35459         0.000007     -0.000118     -0.000058
      3.52404      2.64958      0.49779         0.000083      0.000024     -0.000154
      0.62064      2.60472      0.44753        -0.000048     -0.000068     -0.000193
     -0.01306     -2.55583      7.77659        -0.000104      0.000018      0.000217
      6.75843      8.66844      2.57366         0.000104     -0.000018     -0.000217
      4.65702      5.45950      2.52203        -0.000002     -0.000366      0.000025
      2.08836      0.65311      7.82823         0.000002      0.000366     -0.000025
      0.35698      3.78015      7.63550        -0.000008      0.000111      0.000046
      6.38840      2.33246      2.71476         0.000008     -0.000111     -0.000046
      2.01613      1.87544      4.22671        -0.000143     -0.000149     -0.000066
      0.52860      5.97080      0.72315        -0.000012     -0.000485      0.001658
      6.21678      0.14181      9.62711         0.000012      0.000485     -0.001658
      4.72925      4.23717      6.12355         0.000143      0.000149      0.000066
      4.42636     -0.80915      2.56340        -0.000088     -0.000224      0.000128
      2.31902      6.92176      7.78686         0.000088      0.000224     -0.000128
 -----------------------------------------------------------------------------------
    total drift:                                0.000000      0.000000      0.000000
```

Strain 6 reversed is ε₆ = −1.5%.

```
point 1
DAV:  10    -0.925109611508E+03    0.12396E-05   -0.28382E-06  3200   0.154E-02
   1 F= -.92510961E+03 E0= -.92510961E+03  d E =-.979331-104
  in kB      -1.76412    -1.20981    -1.21041    14.30318     0.60133     3.14989
  largest force 365.0 meV/Å
point 2
DAV:  11    -0.925146499968E+03   -0.35995E-06   -0.12013E-05  4136   0.119E-02
   1 F= -.92514650E+03 E0= -.92514650E+03  d E =-.194337E-42
  in kB      -1.43570    -1.00649    -1.68504     4.37945     0.90438    -1.24164
  largest force 36.0 meV/Å
point 3
DAV:  11    -0.925138909376E+03    0.10940E-05   -0.50083E-06  3368   0.117E-02
   1 F= -.92513891E+03 E0= -.92513891E+03  d E =-.259568E-39
  in kB      -0.88353    -0.54307    -0.51163     3.79269     0.38063    -1.45713
  largest force 117.0 meV/Å
point 4
DAV:  11    -0.925147488935E+03    0.93497E-06   -0.21965E-06  3104   0.967E-03
   1 F= -.92514749E+03 E0= -.92514749E+03  d E =-.126223E-34
  in kB      -1.50701    -0.87106    -1.39063     4.48510     0.75479    -1.34764
  largest force 12.0 meV/Å
point 5
DAV:  14    -0.925147520525E+03   -0.13250E-07   -0.10340E-07  2432   0.181E-03
   1 F= -.92514752E+03 E0= -.92514752E+03  d E =-.141355E-33
  in kB      -1.35635    -0.82936    -1.27871     4.53099     0.65631    -1.32748
  largest force 7.5 meV/Å
point 6
DAV:  14    -0.925147566779E+03   -0.34524E-07   -0.70732E-08  2432   0.176E-03
   1 F= -.92514757E+03 E0= -.92514757E+03  d E =-.594140E-33
  in kB      -1.43229    -0.86297    -1.34841     4.50838     0.68064    -1.34335
  largest force 2.3 meV/Å
point 7
DAV:  14    -0.925147566720E+03   -0.37835E-09   -0.30637E-09  2384   0.270E-04
   1 F= -.92514757E+03 E0= -.92514757E+03  d E =-.107795E-32
  in kB      -1.42764    -0.85798    -1.34378     4.50837     0.68043    -1.34284
  largest force 2.4 meV/Å
```

The last point's cell, positions and forces are:

```
  volume of cell :      830.07
      direct lattice vectors                 reciprocal lattice vectors
     8.443101900 -0.065585300  0.002038400     0.118609814  0.022109571  0.007515982
    -1.774233400  9.516673200  0.004247900     0.000808847  0.105213920  0.034980726
    -0.014424200 -3.438974800 10.343972900    -0.000023706 -0.000047565  0.096658807

 POSITION                                       TOTAL-FORCE (eV/Angst)
 -----------------------------------------------------------------------------------
      0.39303      4.41338      4.36843         0.000580     -0.000674      0.001306
      6.26141      1.59873      5.98183        -0.000580      0.000674     -0.001306
      1.86222      2.81906      9.05474         0.000161      0.000626     -0.000528
      6.37846     -2.21057      9.28162        -0.000413     -0.000616      0.000383
      7.31919      2.83731      9.14449        -0.000869      0.001184     -0.001832
      4.79222      3.19305      1.29552        -0.000161     -0.000626      0.000528
     -1.28323      4.87862      6.42162        -0.001321      0.000205      0.000558
      3.57279      1.57029      6.09274         0.000634     -0.000116      0.000342
     -0.95758      6.66960      4.48621         0.000833     -0.001085      0.000063
      7.61203     -0.65748      5.86405        -0.000833      0.001085     -0.000063
      5.85998      5.05476      9.64448        -0.000970      0.000325     -0.000231
      0.31436      5.95132      8.94329        -0.000103     -0.000206      0.000404
      4.75793      1.18818      3.81080        -0.000668     -0.000245     -0.000772
      3.73327     -0.52573      9.26493        -0.000145      0.000082      0.001067
      6.19804      6.54240      1.12965        -0.000348      0.000284     -0.000969
      0.27598      8.22268      1.06864         0.000413      0.000616     -0.000383
      6.34008      0.06079      1.40697         0.000103      0.000206     -0.000404
      5.01459     -0.69337      5.72716         0.000677      0.001067     -0.000039
      4.58241      2.79672      9.34427        -0.000637      0.000221     -0.000253
      2.07203      3.21539      1.00599         0.000637     -0.000221      0.000253
      6.14514      4.27396      4.05254         0.000308      0.000208     -0.000589
      2.03661     -0.54851      4.08732        -0.000017     -0.000450      0.000211
      3.08166      4.44182      4.25752        -0.000634      0.000116     -0.000342
      0.50930      1.73815      6.29772        -0.000308     -0.000208      0.000589
      2.92117      6.53785      1.08533         0.000145     -0.000082     -0.001067
     -0.66474      3.17481      1.20576         0.000869     -0.001184      0.001832
      3.26590      5.04851      9.64687         0.000265     -0.000141      0.000669
      3.38854      0.96360      0.70339        -0.000265      0.000141     -0.000669
      1.63985      6.70548      4.62310        -0.000677     -0.001067      0.000039
      4.60607      7.63494      3.76800         0.000150      0.000362      0.000130
      0.45641     -0.53029      9.22060         0.000348     -0.000284      0.000969
      7.93768      1.13350      3.92864         0.001321     -0.000205     -0.000558
      1.89651      4.82394      6.53946         0.000668      0.000245      0.000772
      4.61784      6.56062      6.26294         0.000017      0.000450     -0.000211
      2.04838     -1.62282      6.58226        -0.000150     -0.000362     -0.000130
      0.79446      0.95736      0.70578         0.000970     -0.000325      0.000231
      3.12622      3.40931      9.86568         0.000451      0.000058     -0.000376
      6.02544      3.42325      9.90407        -0.000495     -0.000129     -0.000904
      4.55735      5.96820     10.16064         0.000198     -0.000410      0.000323
      2.09710      0.04391      0.18962        -0.000198      0.000410     -0.000323
      7.72517      0.97816      5.52412         0.000656      0.000210     -0.000942
      4.86828      0.92118      5.40395        -0.000611      0.000715     -0.000967
     -1.07072      5.03396      4.82614        -0.000656     -0.000210      0.000942
      1.78617      5.09093      4.94631         0.000611     -0.000715      0.000967
      0.31031      7.64777      4.99733         0.000012     -0.000306     -0.000206
      6.34413     -1.63566      5.35293        -0.000012      0.000306      0.000206
      3.52823      2.60280      0.48458        -0.000451     -0.000058      0.000376
      0.62900      2.58887      0.44619         0.000495      0.000129      0.000904
      0.02814     -2.56211      7.76868         0.000447      0.000327      0.000384
      6.62630      8.57423      2.58158        -0.000447     -0.000327     -0.000384
      4.52734      5.37628      2.51815        -0.000644      0.000580      0.000037
      2.12710      0.63583      7.83211         0.000644     -0.000580     -0.000037
      0.25409      3.75608      7.62810         0.000287      0.000162     -0.001596
      6.40035      2.25604      2.72216        -0.000287     -0.000162      0.001596
      2.04468      1.83843      4.21491         0.000943     -0.000007     -0.002028
      0.38133      5.97177      0.72717         0.000643     -0.001000     -0.000600
      6.27312      0.04034      9.62309        -0.000643      0.001000      0.000600
      4.60976      4.17368      6.13535        -0.000943      0.000007      0.002028
      2.66739      8.63073      2.56361        -0.000146     -0.000318      0.000434
      3.98705     -2.61862      7.78665         0.000146      0.000318     -0.000434
 -----------------------------------------------------------------------------------
    total drift:                                0.000000      0.000000     -0.000000
```

### From the stresses to their changes

With a finite basis, VASP's normal stresses carry an offset, which its energies don't, and which falls as one over the volume. It can be read from any strain that changes the volume, provided that both its cells settled and stayed in the same state. Between the two signs, Simpson's rule gives the work per volume as (σ₊ + 4σ₀ + σ₋)·ε/3, and the excess of that over the rise in energy per volume, divided by the change in relative volume, is the offset.

| strain | work (MPa) | rise in energy (MPa) | change in relative volume | offset (GPa) |
| --- | --- | --- | --- | --- |
| 1 | 2.92 | -0.57 | 0.020 | 0.174 |
| 2 | 2.58 | -0.87 | 0.020 | 0.173 |
| 3 | 3.40 | -0.18 | 0.020 | 0.179 |

Their median, 0.174 GPa, times the unstrained volume over the cell's own, is taken off every normal stress from here on. The values span 0.006 GPa. That leaves the unstrained cell with a stress of -0.015 -0.013 0.003 -0.010 0.006 -0.010 GPa.

Strain 1. Less the offset, the relaxed stress is 1.491 0.350 0.459 -0.048 0.025 0.006 GPa, and the opposite strain's -1.601 -0.389 -0.485 0.039 -0.016 -0.024. Half their difference is 1.546 0.369 0.472 -0.044 0.021 0.015 GPa. From the first points, with the atoms clamped, it is 3.052 0.820 0.814 0.179 0.002 -0.029 GPa. The atoms relaxed away from where the strain put them. Taking half the difference between the two signs, the root mean square and the largest shift of each element are, in mÅ: O 13.7 and 28.6; Si 8.5 and 14.3; Sr 7.0 and 9.4; Cd 7.2 and 7.2; Pb 28.0 and 36.9.

Strain 2. Less the offset, the relaxed stress is 0.323 1.249 0.359 0.082 0.021 0.023 GPa, and the opposite strain's -0.411 -1.471 -0.399 -0.125 -0.009 -0.047. Half their difference is 0.367 1.360 0.379 0.104 0.015 0.035 GPa. From the first points, with the atoms clamped, it is 0.820 3.030 0.675 -0.184 0.023 0.012 GPa. The atoms relaxed away from where the strain put them. Taking half the difference between the two signs, the root mean square and the largest shift of each element are, in mÅ: O 16.0 and 28.0; Si 13.3 and 16.9; Sr 15.3 and 20.9; Cd 14.2 and 14.2; Pb 28.0 and 35.3.

Strain 3. Less the offset, the relaxed stress is 0.440 0.353 1.169 -0.065 0.011 0.014 GPa, and the opposite strain's -0.503 -0.408 -1.207 0.041 -0.005 -0.039. Half their difference is 0.472 0.381 1.188 -0.053 0.008 0.026 GPa. From the first points, with the atoms clamped, it is 0.814 0.675 3.137 -0.149 -0.016 0.033 GPa. The atoms relaxed away from where the strain put them. Taking half the difference between the two signs, the root mean square and the largest shift of each element are, in mÅ: O 12.7 and 22.4; Si 10.8 and 16.2; Sr 5.9 and 6.0; Cd 4.9 and 4.9; Pb 15.3 and 20.3.

Strain 4. Less the offset, the relaxed stress is -0.086 0.137 -0.086 0.344 0.024 0.038 GPa, and the opposite strain's 0.046 -0.171 0.074 -0.374 -0.010 -0.062. Half their difference is -0.066 0.154 -0.080 0.359 0.017 0.050 GPa. From the first points, with the atoms clamped, it is 0.269 -0.276 -0.223 1.181 0.035 0.043 GPa. The atoms relaxed away from where the strain put them. Taking half the difference between the two signs, the root mean square and the largest shift of each element are, in mÅ: O 17.5 and 30.7; Si 14.2 and 20.2; Sr 7.4 and 9.2; Cd 13.9 and 13.9; Pb 23.6 and 34.8.

Strain 5. Less the offset, the relaxed stress is 0.013 0.009 0.003 0.008 0.608 -0.139 GPa, and the opposite strain's -0.056 -0.038 -0.023 -0.025 -0.596 0.118. Half their difference is 0.034 0.024 0.013 0.017 0.602 -0.129 GPa. From the first points, with the atoms clamped, it is 0.004 0.035 -0.024 0.035 1.332 0.320 GPa. The atoms relaxed away from where the strain put them. Taking half the difference between the two signs, the root mean square and the largest shift of each element are, in mÅ: O 16.7 and 23.3; Si 9.1 and 15.4; Sr 11.0 and 12.7; Cd 5.4 and 5.4; Pb 9.3 and 11.9.

Strain 6. Less the offset, the relaxed stress is 0.012 0.016 0.038 0.036 -0.124 0.450 GPa, and the opposite strain's -0.032 -0.089 -0.040 -0.068 0.134 -0.451. Half their difference is 0.022 0.052 0.039 0.052 -0.129 0.450 GPa. From the first points, with the atoms clamped, it is -0.042 0.019 0.049 0.043 0.320 1.421 GPa. The atoms relaxed away from where the strain put them. Taking half the difference between the two signs, the root mean square and the largest shift of each element are, in mÅ: O 21.7 and 31.9; Si 18.8 and 23.9; Sr 18.3 and 25.3; Cd 25.4 and 25.4; Pb 24.0 and 29.2.

### Checks

The energies give a second estimate of each strain's stiffness, ε·Cε/|ε|², which owes nothing to the stresses. It can be much noisier, since the number of plane waves changes in steps with the cell, and so is only a check against gross errors. The sag is the work done on a cell, by the trapezoid rule, less its rise in energy, as a mean over the two signs. It is near zero if the response is linear, and large if the atoms or electrons fell into another state.

| strain | stiffness from the stresses (GPa) | from the energies (GPa) | mean sag (meV/atom) | largest shift of an atom (mÅ) | largest stress that the fit misses (GPa) |
| --- | --- | --- | --- | --- | --- |
| 1 | 154.6 | 155.3 | -0.003 | 38.2 | 0.002 |
| 2 | 136.0 | 137.7 | -0.007 | 36.2 | 0.001 |
| 3 | 118.8 | 119.2 | -0.002 | 22.7 | 0.001 |
| 4 | 24.0 | 24.2 | -0.002 | 36.7 | 0.001 |
| 5 | 40.1 | 40.2 | -0.001 | 23.6 | 0.001 |
| 6 | 30.0 | 30.8 | -0.007 | 32.6 | 0.001 |

To test the k-mesh, strain 1's relaxed cells were calculated again on a 3×3×3 mesh, without relaxing further. Less the offset, the stress came out, in GPa, as:

```
strain 1          1.4962 0.3483 0.4555 -0.0482 0.0253 0.0065
strain 1 reversed -1.5957 -0.3919 -0.4913 0.0388 -0.0158 -0.0244
```

Divided by the strain's smallest component, 1%, the change in half their difference moves a constant by at most 0.10 GPa.

To test the strain's size, strain 6 was repeated at half of it.

For ε₆ = 0.75%, the points were:

```
point 1
DAV:  10    -0.925152564694E+03    0.16618E-05   -0.34822E-06  3200   0.168E-02
   1 F= -.92515256E+03 E0= -.92515256E+03  d E =-.611334E-83
  in kB      -1.32609    -1.65706    -2.02726    -7.00875    -0.10491    -1.66022
  largest force 181.9 meV/Å
point 2
DAV:  11    -0.925161671990E+03    0.20816E-06   -0.47865E-06  3232   0.108E-02
   1 F= -.92516167E+03 E0= -.92516167E+03  d E =-.264944E-45
  in kB      -1.96568    -1.95720    -2.19461    -2.03901    -0.05742     0.48898
  largest force 24.5 meV/Å
point 3
DAV:  11    -0.925161079196E+03   -0.37020E-07   -0.85446E-06  3848   0.955E-03
   1 F= -.92516108E+03 E0= -.92516108E+03  d E =-.250536E-39
  in kB      -1.29795    -1.78226    -1.58399    -1.98226    -0.30686     0.79470
  largest force 49.2 meV/Å
point 4
DAV:   7    -0.925161985828E+03    0.69984E-06   -0.28614E-05  6424   0.185E-02
   1 F= -.92516199E+03 E0= -.92516199E+03  d E =-.115313E-38
  in kB      -1.79148    -1.85849    -1.99710    -2.18943    -0.13262     0.58551
  largest force 12.0 meV/Å
point 5
DAV:  14    -0.925161928971E+03   -0.16167E-07   -0.17775E-07  2440   0.225E-03
   1 F= -.92516193E+03 E0= -.92516193E+03  d E =-.371336E-38
  in kB      -1.75696    -1.78072    -2.00685    -2.20380    -0.12689     0.60051
  largest force 9.3 meV/Å
point 6
DAV:  14    -0.925161965280E+03   -0.97934E-08   -0.94582E-08  2408   0.180E-03
   1 F= -.92516197E+03 E0= -.92516197E+03  d E =-.107313E-37
  in kB      -1.77874    -1.82453    -2.00850    -2.15509    -0.10918     0.58267
  largest force 5.4 meV/Å
point 7
DAV:  14    -0.925161979289E+03   -0.58571E-08   -0.52501E-08  2408   0.133E-03
   1 F= -.92516198E+03 E0= -.92516198E+03  d E =-.168667E-37
  in kB      -1.73120    -1.81922    -1.99355    -2.17189    -0.13165     0.58293
  largest force 1.5 meV/Å
point 8
DAV:  14    -0.925161979316E+03    0.50204E-09   -0.29430E-09  2312   0.320E-04
   1 F= -.92516198E+03 E0= -.92516198E+03  d E =-.211206E-37
  in kB      -1.73042    -1.81856    -1.99391    -2.17139    -0.13134     0.58268
  largest force 2.0 meV/Å
```

For ε₆ = −0.75%, the points were:

```
point 1
DAV:  10    -0.925151735528E+03    0.67890E-06   -0.21833E-06  3192   0.135E-02
   1 F= -.92515174E+03 E0= -.92515174E+03  d E =-.787126E-94
  in kB      -1.77770    -1.50079    -1.55122     7.20150     0.32901     1.54322
  largest force 182.3 meV/Å
point 2
DAV:  10    -0.925161065567E+03    0.18554E-05   -0.12877E-05  4440   0.173E-02
   1 F= -.92516107E+03 E0= -.92516107E+03  d E =-.189314E-45
  in kB      -1.50885    -1.36285    -1.67145     2.25358     0.42465    -0.63295
  largest force 13.4 meV/Å
point 3
DAV:   8    -0.925161016037E+03    0.36138E-06   -0.51961E-06  3544   0.223E-02
   1 F= -.92516102E+03 E0= -.92516102E+03  d E =-.103674E-40
  in kB      -1.50789    -1.30849    -1.53070     2.36025     0.35952    -0.72233
  largest force 9.6 meV/Å
point 4
DAV:   7    -0.925161108779E+03   -0.46646E-06   -0.44445E-06  3080   0.939E-03
   1 F= -.92516111E+03 E0= -.92516111E+03  d E =-.100177E-38
  in kB      -1.53050    -1.29416    -1.57899     2.44100     0.38421    -0.71910
  largest force 4.9 meV/Å
point 5
DAV:  14    -0.925151625078E+03   -0.77845E-07   -0.97961E-07  2816   0.564E-03
   1 F= -.92515163E+03 E0= -.92515163E+03  d E =-.212789E-34
  in kB      -1.94096    -1.41457    -2.41411     3.00056     0.63217    -0.71902
  largest force 119.8 meV/Å
point 6
DAV:  14    -0.925161140401E+03   -0.50233E-07   -0.43731E-07  2808   0.409E-03
   1 F= -.92516114E+03 E0= -.92516114E+03  d E =-.676756E-36
  in kB      -1.51242    -1.28568    -1.60166     2.43829     0.38120    -0.69300
  largest force 8.5 meV/Å
point 7
DAV:  14    -0.925161170680E+03   -0.69485E-08   -0.63153E-08  2432   0.161E-03
   1 F= -.92516117E+03 E0= -.92516117E+03  d E =-.263632E-35
  in kB      -1.52814    -1.29887    -1.60542     2.37148     0.38953    -0.68713
  largest force 4.2 meV/Å
point 8
DAV:  14    -0.925161182754E+03   -0.27212E-08   -0.43830E-08  2368   0.136E-03
   1 F= -.92516118E+03 E0= -.92516118E+03  d E =-.354050E-35
  in kB      -1.53571    -1.30620    -1.60463     2.35689     0.37954    -0.70109
  largest force 2.0 meV/Å
point 9
DAV:  14    -0.925161182767E+03    0.65484E-10   -0.25169E-09  2264   0.280E-04
   1 F= -.92516118E+03 E0= -.92516118E+03  d E =-.452741E-35
  in kB      -1.53579    -1.30671    -1.60576     2.35684     0.37950    -0.70060
  largest force 2.0 meV/Å
```

Less the offset, the relaxed stress is -0.001 0.008 0.025 0.013 -0.058 0.217 GPa, and the opposite strain's -0.021 -0.044 -0.014 -0.038 0.070 -0.236. Half their difference is 0.010 0.026 0.019 0.026 -0.064 0.226 GPa. Doubled, that is 0.019 0.051 0.039 0.051 -0.128 0.453 GPa, against the whole strain's 0.022 0.052 0.039 0.052 -0.129 0.450. The difference has a part of 0.0010 GPa that is common to the three normal stresses, and at most 0.0026 GPa besides. The first is read as noise in the pressure, which any strain would have, and over a normal strain of 1% it is 0.10 GPa in a constant. The second holds noise as well as any curvature, and over the whole strain's smallest component, 1.5%, it is 0.18 GPa.

### The tensor

A least-squares fit of a tensor with the crystal's symmetry to all these stresses has 15 to spare. It leaves at most 0.15 GPa unexplained in a constant, and a standard deviation of 0.08 GPa. With the atoms relaxed it is, in GPa:

```
   154.6     36.8     47.2     -4.4      2.2      1.5
    36.8    136.0     38.0     10.3      1.6      3.5
    47.2     38.0    118.8     -5.3      0.9      2.6
    -4.4     10.3     -5.3     24.0      1.1      3.4
     2.2      1.6      0.9      1.1     40.1     -8.6
     1.5      3.5      2.6      3.4     -8.6     30.0
```

With the atoms clamped it is:

```
   305.2     82.0     81.4     17.9      0.3     -2.8
    82.0    303.0     67.5    -18.4      2.3      1.3
    81.4     67.5    313.7    -14.9     -1.6      3.3
    17.9    -18.4    -14.9     78.8      2.4      2.9
     0.3      2.3     -1.6      2.4     88.8     21.4
    -2.8      1.3      3.3      2.9     21.4     94.7
```

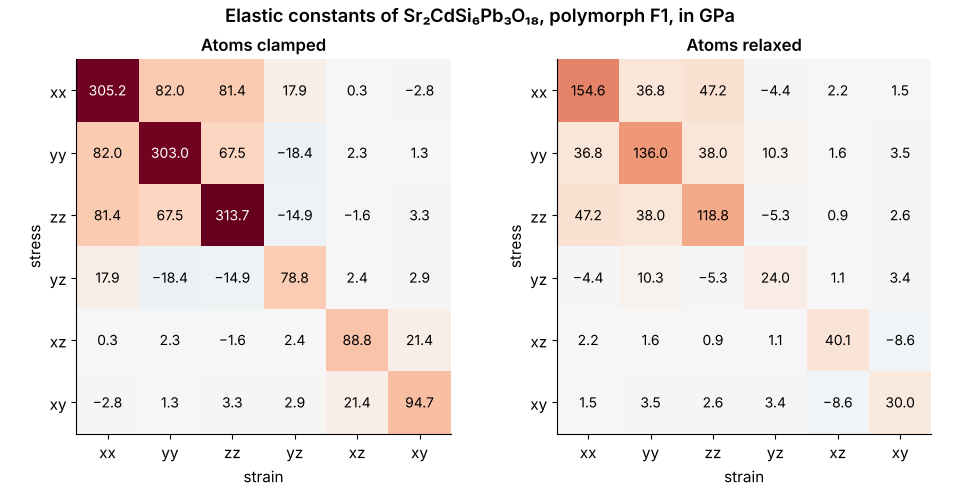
The elastic constants of polymorph F1 in GPa, with the atoms carried along by the strain (left) and after they relax (right). The atoms' own relaxation lowers the six diagonal constants by 49 to 70%.

The error bar of a constant is taken as the root of the summed squares of the fit's scatter, the change with the mesh and the change with the size of the strain, which is √(0.08² + 0.10² + 0.18²) = 0.22 GPa. A constant with an index of 1, 2 or 3 also has the noise in the pressure, which makes √(0.22² + 0.10²) = 0.24 GPa. It covers those alone, as far as the runs here test them. It leaves out the cutoff, the Fourier grids, the limit on forces, the stress left in the unstrained cell, the functional's error and the effect of temperature.

A crystal is mechanically stable if every strain costs energy, which needs all six eigenvalues to be positive in Kelvin's form, where each shear's row and column is multiplied by √2. They are 38.8, 53.2, 84.0, 90.1, 111.5 and 220.0 GPa. It is mechanically stable, since the tensor's least eigenvalue is 38.8 GPa, for a strain in the proportions ε₂ = −0.15, ε₃ = 0.13, ε₄ = 1, ε₅ = −0.27, ε₆ = −0.53. This tests uniform strains only. The atoms relax within each strained cell's own size and symmetry, so an unstable vibration need not show.

### A polycrystal's moduli

The compliance is the tensor's inverse. In 1/TPa it is:

```
    7.63    -1.48    -2.48     1.54    -0.41    -0.28
   -1.48     8.78    -2.41    -4.54    -0.14    -0.26
   -2.48    -2.41    10.33     3.02    -0.27    -0.91
    1.54    -4.54     3.02    45.58    -2.46    -5.68
   -0.41    -0.14    -0.27    -2.46    26.73     7.99
   -0.28    -0.26    -0.91    -5.68     7.99    36.37
```

Voigt's bound gives every grain the same strain. With A = C₁₁ + C₂₂ + C₃₃ = 409.5, B = C₁₂ + C₁₃ + C₂₃ = 122.0 and D = C₄₄ + C₅₅ + C₆₆ = 94.1 GPa, the bulk modulus is (A + 2B)/9 = 72.6 GPa and the shear modulus (A − B + 3D)/15 = 38.0 GPa. Reuss's bound gives every grain the same stress. The same sums of the compliance are A′ = 26.74, B′ = -6.37 and D′ = 108.68 per TPa, so the bulk modulus is 1/(A′ + 2B′) = 71.5 GPa and the shear modulus 15/(4A′ − 4B′ + 3D′) = 32.7 GPa.

Hill's means of the two bounds are K = 72.0 GPa and G = 35.4 GPa. Young's modulus is then 9KG/(3K + G) = 91.1 GPa, and Poisson's ratio (3K − 2G)/(6K + 2G) = 0.289. The universal index of anisotropy comes from the ratios of the bounds, as 5 × 37.983/32.717 + 72.611/71.476 − 6 = 0.82, where an isotropic solid has 0.

Pugh's ratio K/G is 2.04. The larger it is, the more easily the crystal shears for its resistance to compression.

### How it depends on direction

Written with four indices, C_ijkl is the entry of Voigt's matrix, and S_ijkl is that of the compliance above, halved for each of its two pairs of indices that is a shear. Along a unit vector n, Young's modulus is 1/(S_ijkl n_i n_j n_k n_l), and the linear compressibility, by which a pressure shortens that direction, is S_ijkk n_i n_j. The shear modulus and Poisson's ratio also depend on a second direction at right angles, so the table has their ranges. The squares of the three sound speeds are the eigenvalues of C_ijkl n_j n_l over the density. The directions are those of the conventional cell.

| direction | Young's modulus (GPa) | linear compressibility (1/TPa) | shear modulus (GPa) | Poisson's ratio | sound speeds (km/s) |
| --- | --- | --- | --- | --- | --- |
| [1 0 0] | 131.1 | 3.67 | 24.5 to 45.0 | 0.14 to 0.38 | 2.14, 2.87, 5.32 |
| [0 1 0] | 107.0 | 5.10 | 19.8 to 33.7 | 0.11 to 0.34 | 1.92, 2.56, 4.93 |
| [0 0 1] | 93.0 | 5.37 | 22.2 to 43.7 | 0.20 to 0.30 | 2.07, 2.85, 4.65 |
| [1 1 0] | 83.9 | 3.79 | 26.2 to 50.0 | 0.07 to 0.61 | 2.29, 3.10, 4.81 |
| [1 −1 0] | 78.9 | 4.96 | 25.8 to 53.4 | 0.14 to 0.47 | 2.34, 3.14, 4.66 |
| [1 0 1] | 107.3 | 4.58 | 25.7 to 43.5 | 0.07 to 0.43 | 2.20, 2.83, 4.96 |
| [1 0 −1] | 107.5 | 4.89 | 20.2 to 43.1 | 0.11 to 0.37 | 1.98, 2.81, 4.91 |
| [0 1 1] | 63.2 | 5.48 | 28.7 to 44.7 | 0.11 to 0.54 | 2.36, 2.93, 4.33 |
| [0 1 −1] | 63.5 | 5.14 | 38.8 to 46.1 | 0.15 to 0.52 | 2.75, 2.95, 4.33 |
| [1 1 1] | 75.5 | 4.30 | 32.2 to 45.4 | 0.21 to 0.46 | 2.60, 2.97, 4.57 |
| [1 1 −1] | 66.5 | 4.67 | 37.5 to 44.0 | 0.12 to 0.57 | 2.65, 2.94, 4.50 |
| [1 −1 1] | 81.7 | 4.98 | 31.4 to 41.7 | 0.13 to 0.47 | 2.54, 2.87, 4.67 |
| [1 −1 −1] | 61.6 | 5.33 | 38.7 to 39.7 | 0.23 to 0.44 | 2.72, 2.81, 4.44 |

Over all directions, given as Cartesian unit vectors, Young's modulus runs from 56.1 GPa along (-0.51, 0.57, 0.64) to 131.8 GPa along (0.99, -0.06, 0.14), and the linear compressibility runs from 3.27 per TPa along (0.90, 0.40, 0.17) to 5.59 per TPa along (-0.32, 0.35, 0.88). The shear modulus runs from 19.5 to 55.6 GPa, and Poisson's ratio from 0.05 to 0.64.

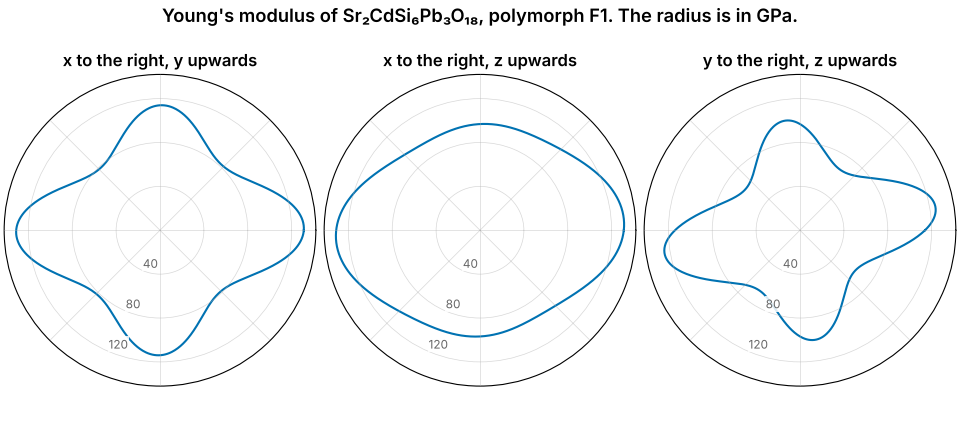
Young's modulus of polymorph F1 along each direction in the three Cartesian planes. An isotropic solid would give three equal circles. Over all directions, in these planes or not, it runs from 56.1 to 131.8 GPa.

### Sound and the Debye temperature

With the standard atomic masses, the cell's 2731.49 u in 830.12 Å³ make a density ρ of 5.464 g/cm³. In a polycrystal the longitudinal speed is √((K + 4G/3)/ρ) = 4.670 km/s and the transverse √(G/ρ) = 2.544 km/s. With these as v_l and v_t, Debye's mean speed is v = [(2/v_t³ + 1/v_l³)/3]^(−1/3) = 2.837 km/s. Averaging the single crystal's own 1/v³ over directions gives 2.802 km/s instead. With 60 atoms in the cell, Debye's wave number is k_D = (6π² N/V)^(1/3) = 1.6236 per Å, and the Debye temperature is ħ k_D v/k_B = 352 K. It governs the lattice's heat capacity at low temperatures, and ignores the optical branches.

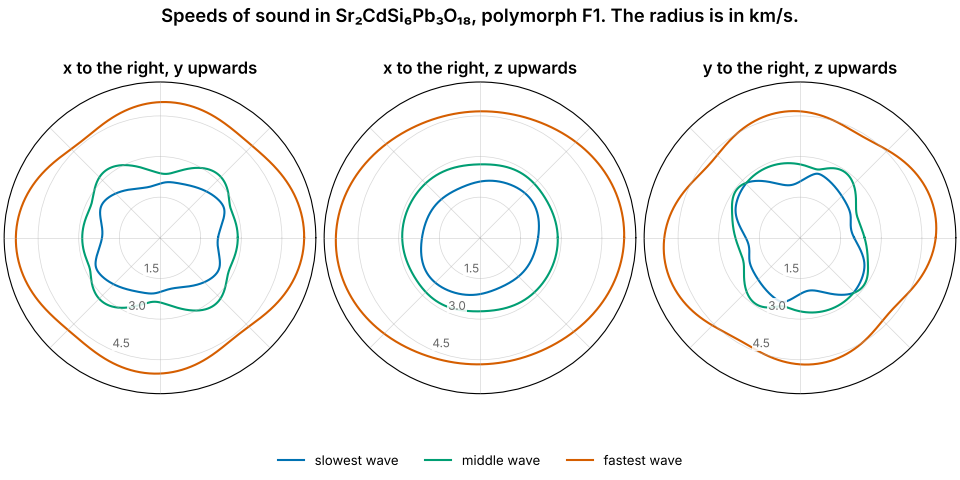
The phase speeds of the three sound waves of polymorph F1 along each direction in the three Cartesian planes. In these planes the slowest falls to 1.91 km/s, and the fastest reaches 5.33 km/s.

For error bars, the working above was repeated on 1,000 tensors. In each, every independent constant was shifted by a Gaussian draw with a standard deviation of 0.22 GPa. The noise in the pressure, 0.10 GPa, was drawn once for all the constants whose indices are both at most 3, and separately for each that has one such index. Half the range that holds the middle 68% of the results gives K = 72.0 ± 0.1 GPa, G = 35.4 ± 0.1 GPa, a Young's modulus of 91.1 ± 0.3 GPa, a Poisson's ratio of 0.289 ± 0.001, a longitudinal speed of 4.670 ± 0.004 km/s, a transverse speed of 2.544 ± 0.004 km/s and a Debye temperature of 352 ± 1 K. These leave out the uncertainty of Hill's mean itself, which the bounds put within ±0.6 GPa for K and ±2.6 GPa for G.

### Films

A film that is held to a substrate has an equal strain e in its plane and no stress on its faces. Its energy per volume is M e², where M is the plane's biaxial modulus, and its strain along the normal is proportional to e. The tensor gives these for the low-index planes:

| plane | biaxial modulus (GPa) | normal strain over e | energy at a misfit of 2% (meV/atom) |
| --- | --- | --- | --- |
| (1 0 0) | 130.3 | -0.62 | 4.5 |
| (0 1 0) | 162.7 | -0.57 | 5.6 |
| (0 0 1) | 149.6 | -0.73 | 5.2 |
| (1 1 0) | 108.0 | -0.87 | 3.7 |
| (1 0 1) | 121.2 | -0.78 | 4.2 |
| (1 0 −1) | 146.9 | -0.61 | 5.1 |
| (1 −1 0) | 111.7 | -0.98 | 3.9 |
| (0 1 1) | 125.2 | -0.95 | 4.3 |
| (0 1 −1) | 116.1 | -1.02 | 4.0 |
| (1 1 1) | 107.0 | -0.94 | 3.7 |
| (1 1 −1) | 117.1 | -0.85 | 4.0 |
| (1 −1 1) | 139.1 | -0.71 | 4.8 |
| (1 −1 −1) | 102.9 | -1.12 | 3.6 |

### How far to trust it

These are the constants of a perfect crystal at 0 K without vibrations. Warming usually softens a crystal, and pores soften a polycrystal much more. No error bar here covers the functional's own error.

## Compression and biaxial strain of Sr2CdSi6Pb3O18, polymorph F1

The elastic constants hold for small strains. These calculations go further, to see how the crystal stiffens under pressure, which of its bonds give way, and what it would cost to hold it to a substrate. They also follow its gap.

This polymorph has several orderings, and the values are for one of them: F1-1, 60 atoms in P-1, standing for 58% of the weight at 300 K.

### The set-up

The settings and the unstrained structure are those of the elastic constants: VASP with plane waves up to 600 eV and r²SCAN+rVV10, in a cell of 60 atoms with a 2×2×2 k-mesh. There is no spin polarisation or spin–orbit coupling. Normal stresses first have the finite basis's offset taken off, which the strained cells put at 0.174 GPa, with tension positive, times the unstrained volume over the cell's own. The unstrained cell keeps a stress of -0.015 -0.013 0.003 -0.010 0.006 -0.010 GPa, with tension positive and in the order xx, yy, zz, yz, xz, xy. All pressures, stresses and energies here are counted from the unstrained cell's. A gap is the least over the k-mesh and the two k-points at which an earlier k-mesh had its band edges, so an edge that moved elsewhere, or to another k-point that was equivalent before the strain, would be missed. The k-points are in the calculated cell's reciprocal vectors. A relaxation starts from a guess in the open learned potential PET-OMat, as far as that stays near the start, and DFT takes it to forces under 10 meV/Å, or 20 after eight points. One that doesn't get there may end by repeating its best geometry. For each point the listings have VASP's last cycle, its energy in eV and its stress, and then the largest force. The stress is in kbar, in the order xx, yy, zz, xy, yz, zx, and is positive in compression, so a tenth of the mean of the first three is a pressure in GPa. The unstrained cell's last point was:

```
DAV:  14    -0.925166061943E+03   -0.21828E-10   -0.28507E-09  2264   0.320E-04
   1 F= -.92516606E+03 E0= -.92516606E+03  d E =-.682159E-37
  in kB      -1.59470    -1.61682    -1.77228     0.09821     0.09663    -0.06018
```

The levels, in eV, are:

```
on the mesh  k = 0.5000 0.5000 0.0000  highest filled 2.9759  lowest empty 7.4246
on the mesh  k = 0.5000 0.0000 0.5000  highest filled 2.9292  lowest empty 7.0832
at an edge   k = -0.3333 0.3333 0.0000  highest filled 2.9686  lowest empty 7.3912
at an edge   k = 0.3333 0.0000 0.3333  highest filled 2.9486  lowest empty 7.1531
```

The gap is 7.0832 − 2.9759 = 4.1073 eV.

### Under pressure

At each pressure the cell and the atoms relax to the least enthalpy, E + PV. The cell keeps its atoms and whatever symmetry it has, so a transition that needs a larger or less symmetric one would not show. Space groups are those found within 0.01 Å.

At a target of 1.50 GPa the points were:

```
point 1
DAV:  10    -0.925101993844E+03    0.13428E-05   -0.28292E-06  3192   0.149E-02
   1 F= -.92510199E+03 E0= -.92510199E+03  d E =-.430017-124
  in kB      12.46302    12.45552    11.87529     0.16874     0.14657    -0.07981
  largest force 23.6 meV/Å
point 2
DAV:   8    -0.925092395419E+03   -0.16767E-05   -0.83809E-06  3816   0.240E-02
   1 F= -.92509240E+03 E0= -.92509240E+03  d E =-.897498E-77
  in kB      13.44719    13.38478    13.02567     0.15883     0.19167    -0.04239
  largest force 13.4 meV/Å
point 3
DAV:   8    -0.925087748977E+03   -0.15777E-05   -0.62832E-06  3456   0.237E-02
   1 F= -.92508775E+03 E0= -.92508775E+03  d E =-.646513E-50
  in kB      13.57522    13.55505    13.31381     0.10878     0.19252    -0.05099
  largest force 11.7 meV/Å
point 4
DAV:   6    -0.925088965528E+03    0.11300E-05   -0.25763E-05  5440   0.313E-02
   1 F= -.92508897E+03 E0= -.92508897E+03  d E =-.934582E-43
  in kB      13.41696    13.41554    13.25519     0.08889     0.16282    -0.06442
  largest force 7.4 meV/Å
point 5
DAV:  10    -0.925092512248E+03    0.12638E-06   -0.97621E-06  4200   0.143E-02
   1 F= -.92509251E+03 E0= -.92509251E+03  d E =-.163612E-39
  in kB      13.14051    13.10100    12.98926     0.11199    -0.03608    -0.03555
  largest force 20.9 meV/Å
point 6
DAV:   8    -0.925090315570E+03   -0.35092E-06   -0.65759E-06  3520   0.205E-02
   1 F= -.92509032E+03 E0= -.92509032E+03  d E =-.692992E-39
  in kB      13.39874    13.37578    13.21069     0.10235     0.08891    -0.05330
  largest force 4.7 meV/Å
```

The last point's cell, positions and forces are:

```
  volume of cell :      813.85
      direct lattice vectors                 reciprocal lattice vectors
     8.398334402  0.007225642  0.007340699     0.119046410  0.021226515  0.007500760
    -1.683267219  9.439427580  0.002769130    -0.000121939  0.105906538  0.035261713
    -0.037352549 -3.417094544 10.262918903    -0.000085117 -0.000043758  0.097423287

 POSITION                                       TOTAL-FORCE (eV/Angst)
 -----------------------------------------------------------------------------------
      0.47279      4.37107      4.32184        -0.001531      0.000830      0.000239
      6.20492      1.65849      5.95119         0.001531     -0.000830     -0.000239
      1.90782      2.80344      8.98341         0.000185      0.000118     -0.000083
      6.31760     -2.13229      9.20459         0.000812      0.000500      0.000651
     -1.04665      2.83344      9.06828        -0.000291      0.000148      0.000681
      4.76989      3.22612      1.28961        -0.000185     -0.000118      0.000083
     -1.20465      4.83730      6.37396        -0.001220     -0.000150      0.001711
      3.52767      1.63284      6.05589         0.001226     -0.000567     -0.000047
     -0.88323      6.61380      4.42532        -0.001420     -0.000047      0.001006
      7.56094     -0.58424      5.84771         0.001420      0.000047     -0.001006
      5.89775      5.06516      9.56304         0.000241     -0.000118      0.000648
      0.37602      5.90982      8.86863         0.000410     -0.000248     -0.001541
      4.70512      1.23037      3.78108         0.000382     -0.000689     -0.000066
      3.68932     -0.47910      9.18938         0.000031      0.000268      0.000331
      6.25273      6.53976      1.13328         0.000178     -0.000572      0.000289
      0.36011      8.16185      1.06843        -0.000812     -0.000500     -0.000651
      6.30169      0.11974      1.40440        -0.000410      0.000248      0.001541
      4.96260     -0.63674      5.70955         0.001048     -0.000132      0.000087
      4.62700      2.80258      9.26104        -0.000462      0.000185     -0.000162
      2.05071      3.22698      1.01199         0.000462     -0.000185      0.000162
      6.18105      4.27650      4.02861        -0.001434      0.000306      0.000858
      2.01917     -0.51983      4.04658        -0.000793      0.000606     -0.000015
      3.15005      4.39672      4.21713        -0.001226      0.000567      0.000047
      0.49667      1.75306      6.24442         0.001434     -0.000306     -0.000858
      2.98839      6.50866      1.08365        -0.000031     -0.000268     -0.000331
      7.72436      3.19612      1.20475         0.000291     -0.000148     -0.000681
      3.30549      5.04135      9.56579        -0.000162      0.000055      0.000404
      3.37222      0.98821      0.70724         0.000162     -0.000055     -0.000404
      1.71511      6.66630      4.56348        -0.001048      0.000132     -0.000087
      4.65731      7.63684      3.74564        -0.000225     -0.000209     -0.000289
      0.42499     -0.51020      9.13975        -0.000178      0.000572     -0.000289
      7.88237      1.19226      3.89907         0.001220      0.000150     -0.001711
      1.97259      4.79919      6.49195        -0.000382      0.000689      0.000066
      4.65854      6.54939      6.22645         0.000793     -0.000606      0.000015
      2.02041     -1.60728      6.52739         0.000225      0.000209      0.000289
      0.77996      0.96440      0.70999        -0.000241      0.000118     -0.000648
      3.16789      3.40194      9.78532        -0.000004      0.000126      0.000090
      6.06258      3.43718      9.82732         0.000315     -0.000135      0.000344
      4.59036      5.97030     10.07902         0.000001     -0.000042      0.000708
      2.08735      0.05926      0.19401        -0.000001      0.000042     -0.000708
      7.67339      1.04921      5.49276        -0.000263     -0.000159     -0.000253
      4.81632      0.97261      5.37247         0.000339     -0.000651      0.000050
     -0.99567      4.98035      4.78027         0.000263      0.000159      0.000253
      1.86140      5.05695      4.90056        -0.000339      0.000651     -0.000050
      0.37903      7.59543      4.94363         0.000296     -0.000106      0.000051
      6.29868     -1.56587      5.32939        -0.000296      0.000106     -0.000051
      3.50982      2.62762      0.48771         0.000004     -0.000126     -0.000090
      0.61513      2.59237      0.44571        -0.000315      0.000135     -0.000344
      0.00912     -2.54197      7.70800         0.001595      0.000970      0.001780
      6.66860      8.57153      2.56503        -0.001595     -0.000970     -0.001780
      4.58797      5.38992      2.52173        -0.002624     -0.003696      0.001373
      2.08974      0.63964      7.75130         0.002624      0.003696     -0.001373
      0.32326      3.74574      7.58446        -0.000343     -0.000663     -0.000953
      6.35445      2.28382      2.68857         0.000343      0.000663      0.000953
      2.02534      1.87561      4.14424        -0.001901     -0.000478      0.001499
      0.46417      5.90297      0.75564        -0.000641      0.000446     -0.001969
      6.21355      0.12659      9.51738         0.000641     -0.000446      0.001969
      4.65238      4.15395      6.12879         0.001901      0.000478     -0.001499
      2.71085      8.59584      2.54680         0.001401      0.000685     -0.000165
      3.96687     -2.56628      7.72623        -0.001401     -0.000685      0.000165
 -----------------------------------------------------------------------------------
    total drift:                                0.000000      0.000000     -0.000000
```

The levels, in eV, are:

```
on the mesh  k = 0.5000 0.5000 0.0000  highest filled 3.2176  lowest empty 7.6452
on the mesh  k = 0.5000 0.0000 0.5000  highest filled 3.1649  lowest empty 7.3131
at an edge   k = -0.3333 0.3333 0.0000  highest filled 3.2091  lowest empty 7.6063
at an edge   k = 0.3333 0.0000 0.3333  highest filled 3.1865  lowest empty 7.3810
```

The gap is 7.3131 − 3.2176 = 4.0955 eV.

At a target of 4.00 GPa the points were:

```
point 1
DAV:  10    -0.924754721491E+03    0.10523E-05   -0.28955E-06  3192   0.147E-02
   1 F= -.92475472E+03 E0= -.92475472E+03  d E =-.592162-115
  in kB      36.12143    35.94958    35.02095     0.31604     0.27303     0.10606
  largest force 51.4 meV/Å
point 2
DAV:  11    -0.924709243215E+03   -0.12413E-05   -0.13211E-05  4344   0.136E-02
   1 F= -.92470924E+03 E0= -.92470924E+03  d E =-.123857E-70
  in kB      38.50950    38.34444    37.60469     0.25770     0.41562    -0.15149
  largest force 34.8 meV/Å
point 3
DAV:   9    -0.924693143408E+03   -0.22530E-05   -0.10415E-05  4136   0.141E-02
   1 F= -.92469314E+03 E0= -.92469314E+03  d E =-.107782E-61
  in kB      38.74860    38.77444    38.51066     0.12912     0.26452    -0.02567
  largest force 13.9 meV/Å
point 4
DAV:   8    -0.924696677174E+03   -0.70375E-06   -0.15939E-05  5240   0.294E-02
   1 F= -.92469668E+03 E0= -.92469668E+03  d E =-.997251E-57
  in kB      38.31799    38.30018    38.24670     0.08187     0.11486    -0.06298
  largest force 6.7 meV/Å
point 5
DAV:  11    -0.924697001569E+03    0.13112E-05   -0.33189E-06  3040   0.112E-02
   1 F= -.92469700E+03 E0= -.92469700E+03  d E =-.298762E-52
  in kB      37.76835    37.60051    37.73618     0.03207    -0.06211    -0.16555
  largest force 26.8 meV/Å
point 6
DAV:  10    -0.924698366681E+03   -0.17472E-06   -0.79042E-06  3976   0.130E-02
   1 F= -.92469837E+03 E0= -.92469837E+03  d E =-.978909E-51
  in kB      38.31276    38.27680    38.16437     0.08128     0.09927    -0.07767
  largest force 2.9 meV/Å
```

The last point's cell, positions and forces are:

```
  volume of cell :      790.85
      direct lattice vectors                 reciprocal lattice vectors
     8.332312960  0.021710551  0.016850293     0.119944349  0.021203592  0.007466083
    -1.653684889  9.356034853 -0.004203824    -0.000350677  0.106836968  0.035753502
    -0.031278987 -3.393579887 10.140232392    -0.000199460  0.000009057  0.098619485

 POSITION                                       TOTAL-FORCE (eV/Angst)
 -----------------------------------------------------------------------------------
      0.49610      4.31048      4.24355         0.000238     -0.001977      0.001222
      6.15125      1.67369      5.90933        -0.000238      0.001977     -0.001222
      1.90362      2.74685      8.88679        -0.000259      0.000211     -0.001359
      6.27022     -2.10289      9.08846        -0.000376     -0.000410     -0.000144
     -1.00597      2.74979      8.95770         0.000092      0.000854     -0.001818
      4.74373      3.23731      1.26609         0.000259     -0.000211      0.001359
     -1.16917      4.78114      6.30382        -0.000093     -0.000053     -0.001108
      3.48877      1.67271      5.99457         0.000149      0.000629     -0.000330
     -0.86246      6.54124      4.34102         0.000449     -0.000638     -0.000684
      7.50981     -0.55708      5.81186        -0.000449      0.000638      0.000684
      5.88556      5.01774      9.43485        -0.000315      0.000468     -0.000930
      0.39099      5.84950      8.75053        -0.000418     -0.000816     -0.000483
      4.65149      1.23467      3.73604        -0.000880      0.000482      0.000645
      3.66361     -0.45183      9.05902        -0.000870      0.001879      0.001381
      6.23058      6.48888      1.14019        -0.000543     -0.000476     -0.000643
      0.37713      8.08706      1.06442         0.000376      0.000410      0.000144
      6.25636      0.13466      1.40235         0.000418      0.000816      0.000483
      4.90892     -0.61481      5.67914        -0.000614      0.000986     -0.000632
      4.61844      2.75466      9.14432        -0.000317      0.000070     -0.000581
      2.02891      3.22950      1.00856         0.000317     -0.000070      0.000581
      6.14234      4.20999      3.99298         0.001010     -0.000010     -0.000916
      2.01237     -0.50661      3.99276         0.000672     -0.000337     -0.000567
      3.15858      4.31146      4.15831        -0.000149     -0.000629      0.000330
      0.50501      1.77417      6.15990        -0.001010      0.000010      0.000916
      2.98374      6.43599      1.09386         0.000870     -0.001879     -0.001381
      7.65331      3.23437      1.19518        -0.000092     -0.000854      0.001818
      3.29628      4.98547      9.44823        -0.000184     -0.000606      0.000347
      3.35107      0.99870      0.70465         0.000184      0.000606     -0.000347
      1.73843      6.59898      4.47374         0.000614     -0.000986      0.000632
      4.63617      7.59636      3.70268         0.000434     -0.000264      0.000919
      0.41677     -0.50471      9.01269         0.000543      0.000476      0.000643
      7.81652      1.20303      3.84906         0.000093      0.000053      0.001108
      1.99585      4.74950      6.41684         0.000880     -0.000482     -0.000645
      4.63498      6.49078      6.16012        -0.000672      0.000337      0.000567
      2.01118     -1.61220      6.45020        -0.000434      0.000264     -0.000919
      0.76179      0.96643      0.71803         0.000315     -0.000468      0.000930
      3.16169      3.34846      9.67496        -0.001055      0.000091      0.001654
      6.04834      3.39558      9.71275        -0.000102      0.000375      0.000600
      4.57760      5.91997      9.95326        -0.000151      0.000158     -0.000470
      2.06975      0.06420      0.19962         0.000151     -0.000158      0.000470
      7.61820      1.07323      5.43981         0.001394      0.000131     -0.000767
      4.76699      0.98890      5.32408        -0.000773     -0.000152     -0.001084
     -0.97085      4.91094      4.71307        -0.001394     -0.000131      0.000767
      1.88036      4.99526      4.82880         0.000773      0.000152      0.001084
      0.39907      7.51854      4.86376        -0.000202      0.000455      0.000798
      6.24828     -1.53438      5.28912         0.000202     -0.000455     -0.000798
      3.48566      2.63570      0.47791         0.001055     -0.000091     -0.001654
      0.59901      2.58859      0.44012         0.000102     -0.000375     -0.000600
      0.01241     -2.52867      7.61078         0.000588     -0.002432     -0.001413
      6.63494      8.51283      2.54210        -0.000588      0.002432      0.001413
      4.58625      5.35816      2.52149         0.001269     -0.001333      0.000578
      2.06110      0.62601      7.63138        -0.001269      0.001333     -0.000578
      0.35276      3.71345      7.51307         0.000108     -0.000731      0.000662
      6.29459      2.27072      2.63980        -0.000108      0.000731     -0.000662
      2.01927      1.89279      4.03399         0.000376     -0.000059      0.000528
      0.47648      5.81753      0.80740         0.000111      0.000878     -0.000332
      6.17087      0.16663      9.34548        -0.000111     -0.000878      0.000332
      4.62808      4.09138      6.11889        -0.000376      0.000059     -0.000528
      2.68749      8.51891      2.51458        -0.000450      0.000094     -0.000132
      3.95986     -2.53474      7.63830         0.000450     -0.000094      0.000132
 -----------------------------------------------------------------------------------
    total drift:                               -0.000000      0.000000     -0.000000
```

The levels, in eV, are:

```
on the mesh  k = 0.5000 0.5000 0.0000  highest filled 3.5846  lowest empty 7.9709
on the mesh  k = 0.5000 0.0000 0.5000  highest filled 3.5239  lowest empty 7.6497
at an edge   k = -0.3333 0.3333 0.0000  highest filled 3.5743  lowest empty 7.9191
at an edge   k = 0.3333 0.0000 0.3333  highest filled 3.5468  lowest empty 7.7140
```

The gap is 7.6497 − 3.5846 = 4.0651 eV.

At a target of 7.00 GPa the points were:

```
point 1
DAV:  10    -0.924026844832E+03    0.19737E-05   -0.44662E-06  3240   0.173E-02
   1 F= -.92402684E+03 E0= -.92402684E+03  d E =-.398342-132
  in kB      64.98073    64.79422    62.96295     0.26375     0.67766     0.25415
  largest force 76.0 meV/Å
point 2
DAV:  10    -0.923907299333E+03    0.25145E-05   -0.14672E-05  5072   0.276E-02
   1 F= -.92390730E+03 E0= -.92390730E+03  d E =-.167554E-84
  in kB      68.50555    68.30150    67.37803     0.32022     0.51364     0.01215
  largest force 29.1 meV/Å
point 3
DAV:   8    -0.923897747146E+03    0.29880E-06   -0.43190E-06  3296   0.185E-02
   1 F= -.92389775E+03 E0= -.92389775E+03  d E =-.238538E-72
  in kB      68.59921    68.51816    68.27117     0.17465     0.17171     0.05645
  largest force 19.4 meV/Å
point 4
DAV:   8    -0.923900374425E+03   -0.16148E-06   -0.90075E-06  4048   0.253E-02
   1 F= -.92390037E+03 E0= -.92390037E+03  d E =-.259127E-64
  in kB      68.29719    68.28243    68.14264     0.08326     0.02859     0.00511
  largest force 15.8 meV/Å
point 5
DAV:  12    -0.923889055105E+03   -0.93701E-06   -0.42488E-06  3320   0.172E-02
   1 F= -.92388906E+03 E0= -.92388906E+03  d E =-.905599E-44
  in kB      66.16370    66.04115    66.73726    -0.67786    -0.70657    -0.47205
  largest force 97.1 meV/Å
point 6
DAV:  12    -0.923898925816E+03   -0.56842E-06   -0.20280E-06  3032   0.110E-02
   1 F= -.92389893E+03 E0= -.92389893E+03  d E =-.101292E-54
  in kB      68.23011    68.26380    68.15464     0.04935     0.02997    -0.06684
  largest force 3.9 meV/Å
```

The last point's cell, positions and forces are:

```
  volume of cell :      767.46
      direct lattice vectors                 reciprocal lattice vectors
     8.261261493  0.037783304  0.028165443     0.120924814  0.021147149  0.007437603
    -1.621307929  9.279142271 -0.022997619    -0.000617037  0.107751079  0.036438571
    -0.023666877 -3.385208836 10.009868453    -0.000341672  0.000188054  0.099964202

 POSITION                                       TOTAL-FORCE (eV/Angst)
 -----------------------------------------------------------------------------------
      0.52248      4.24620      4.14890         0.001653     -0.000901      0.000704
      6.09381      1.68552      5.86614        -0.001653      0.000901     -0.000704
      1.90152      2.67291      8.77861         0.000550      0.000244     -0.002087
      6.21672     -2.09027      8.97212         0.000235     -0.000311     -0.000472
     -0.95813      2.65630      8.82922         0.000448      0.000508     -0.002417
      4.71477      3.25881      1.23643        -0.000550     -0.000244      0.002087
     -1.12539      4.71963      6.22165        -0.000777     -0.000900     -0.002168
      3.44648      1.70671      5.93085         0.000123      0.001440     -0.000663
     -0.84119      6.46090      4.23980         0.001400      0.001702     -0.000058
      7.45747     -0.52918      5.77523        -0.001400     -0.001702      0.000058
      5.87250      4.96077      9.28745        -0.000560      0.000801     -0.001051
      0.41027      5.78919      8.61390        -0.000808     -0.001630     -0.001365
      4.59626      1.23322      3.68941        -0.000227     -0.000976      0.001323
      3.63077     -0.42948      8.91805         0.000493      0.001095      0.000542
      6.20709      6.44693      1.13633         0.000286     -0.000359      0.000236
      0.39957      8.02198      1.04292        -0.000235      0.000311      0.000472
      6.20601      0.14253      1.40114         0.000808      0.001630      0.001365
      4.85331     -0.59636      5.64789        -0.000704      0.000128     -0.000742
      4.61314      2.69617      9.00876         0.000725      0.001633     -0.002484
      2.00314      3.23555      1.00627        -0.000725     -0.001633      0.002484
      6.10075      4.13623      3.95454         0.001165     -0.001442      0.000383
      1.99950     -0.50208      3.94679         0.000895      0.000276     -0.000805
      3.16981      4.22501      4.08419        -0.000123     -0.001440      0.000663
      0.51553      1.79549      6.06050        -0.001165      0.001442     -0.000383
      2.98552      6.36120      1.09699        -0.000493     -0.001095     -0.000542
      7.57442      3.27541      1.18582        -0.000448     -0.000508      0.002417
      3.28529      4.91412      9.31489         0.001868     -0.000674      0.001201
      3.33100      1.01760      0.70014        -0.001868      0.000674     -0.001201
      1.76298      6.52807      4.36714         0.000704     -0.000128      0.000742
      4.61658      7.57047      3.64447        -0.000406     -0.000543      0.001203
      0.40920     -0.51521      8.87871        -0.000286      0.000359     -0.000236
      7.74167      1.21209      3.79338         0.000777      0.000900      0.002168
      2.02003      4.69849      6.32563         0.000227      0.000976     -0.001323
      4.61679      6.43379      6.06825        -0.000895     -0.000276      0.000805
      1.99971     -1.63875      6.37056         0.000406      0.000543     -0.001203
      0.74379      0.97095      0.72759         0.000560     -0.000801      0.001051
      3.15884      3.27851      9.55005        -0.000707      0.000693     -0.000772
      6.03579      3.34503      9.58001        -0.000738      0.002107      0.000204
      4.56200      5.85589      9.80909         0.000264      0.000033     -0.000867
      2.05429      0.07583      0.20594        -0.000264     -0.000033      0.000867
      7.55784      1.09733      5.38065         0.001240      0.001138     -0.000993
      4.71439      1.00141      5.27420        -0.000527      0.000104     -0.002054
     -0.94155      4.83438      4.63439        -0.001240     -0.001138      0.000993
      1.90190      4.93030      4.74084         0.000527     -0.000104      0.002054
      0.41866      7.43348      4.76921        -0.000745      0.000429      0.001090
      6.19763     -1.50176      5.24583         0.000745     -0.000429     -0.001090
      3.45745      2.65320      0.46499         0.000707     -0.000693      0.000772
      0.58049      2.58669      0.43502         0.000738     -0.002107     -0.000204
      0.01355     -2.53018      7.51021         0.000284     -0.000365     -0.000000
      6.60273      8.46190      2.50482        -0.000284      0.000365      0.000000
      4.59260      5.33638      2.52102         0.001400     -0.003150      0.001730
      2.02369      0.59533      7.49402        -0.001400      0.003150     -0.001730
      0.39095      3.67904      7.43300        -0.001053     -0.000109     -0.001233
      6.22534      2.25268      2.58204         0.001053      0.000109      0.001233
      2.01210      1.89855      3.91792        -0.000515      0.000575     -0.000729
      0.49089      5.74067      0.85373         0.001631      0.001149      0.003137
      6.12540      0.19105      9.16130        -0.001631     -0.001149     -0.003137
      4.60419      4.03316      6.09712         0.000515     -0.000575      0.000729
      2.66845      8.44519      2.46859        -0.000904     -0.000667      0.000445
      3.94783     -2.51347      7.54645         0.000904      0.000667     -0.000445
 -----------------------------------------------------------------------------------
    total drift:                                0.000000     -0.000000      0.000000
```

The levels, in eV, are:

```
on the mesh  k = 0.5000 0.5000 0.0000  highest filled 3.9853  lowest empty 8.3258
on the mesh  k = 0.5000 0.0000 0.5000  highest filled 3.9166  lowest empty 8.0147
at an edge   k = -0.3333 0.3333 0.0000  highest filled 3.9726  lowest empty 8.2619
at an edge   k = 0.3333 0.0000 0.3333  highest filled 3.9389  lowest empty 8.0747
```

The gap is 8.0147 − 3.9853 = 4.0294 eV.

Together, the points are:

| pressure (GPa) | volume (Å³/atom) | energy (meV/atom) | a, b, c (Å) | space group | gap (eV) | Cd–O (Å) | Pb–O (Å) | Si–O (Å) | Sr–O (Å) |
| --- | --- | --- | --- | --- | --- | --- | --- | --- | --- |
| 0.000 | 13.835 | 0.00 | 8.4431, 9.6553, 10.9008 | P-1 | 4.107 | 2.3402 | 2.6001 | 1.6371 | 2.5654 |
| 1.502 | 13.564 | 1.26 | 8.3983, 9.5883, 10.8169 | P-1 | 4.096 | 2.3217 | 2.5873 | 1.6349 | 2.5463 |
| 4.000 | 13.181 | 7.79 | 8.3324, 9.5011, 10.6931 | P-1 | 4.065 | 2.2963 | 2.5698 | 1.6315 | 2.5187 |
| 7.002 | 12.791 | 21.12 | 8.2614, 9.4197, 10.5668 | P-1 | 4.029 | 2.2710 | 2.5529 | 1.6279 | 2.4907 |

By 7.00 GPa the crystal's lengths have changed by -2.58% on average, and its mean bond lengths by -2.96% for Cd–O, -1.81% for Pb–O, -0.56% for Si–O and -2.91% for Sr–O. The columns of bonds follow the same pairs of atoms at every pressure, those that at rest are within 1.2 times an atom's nearest distance and under 1 Å longer than the sum of the covalent radii, or else under 1.1 times that sum, counting only a cation's distances to anions.

The Birch–Murnaghan equation of third order is P = (3K/2)(x⁷ − x⁵)[1 + (3/4)(K′ − 4)(x² − 1)], with x = (V₀/V)^(1/3). With V₀ held at 13.835 Å³/atom, a fit to 4 points gives K = 72.4 ± 0.5 GPa and K′ = 5.31 ± 0.19, where the error bars are the standard errors of the fit. It returns the pressures 0.000 1.512 3.993 7.004 GPa, and misses none by more than 0.009. A single crystal under pressure has the same stress everywhere, so K should equal Reuss's bound from the elastic tensor, which is 71.5 GPa.

The parabola through the three points nearest to zero pressure gives the gap a slope of -6.2 ± 3.1 meV/GPa. Against the logarithm of the volume the slope, which is the gap's deformation potential, is +0.41 ± 0.21 eV. The error bar is the largest change as further points join the fit.

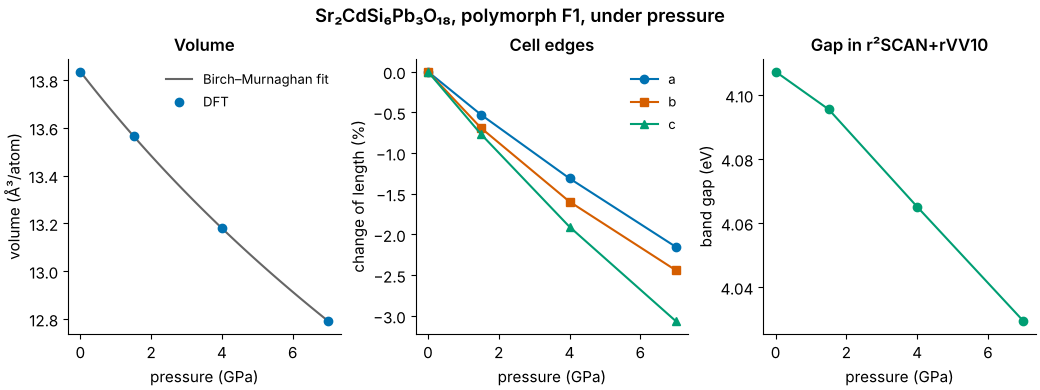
The volume of polymorph F1 against pressure (left), and the change in its cell's edges (middle) and its gap in DFT (right). That is the conventional P-1 cell of these runs, whose a, b and c at rest are 8.44, 9.66 and 10.90 Å. At 7.00 GPa the volume is 7.5% smaller than at rest.

### As a strained film

The (0 0 1) planes are the lattice's most widely spaced, with the normal (0.00, 0.00, 1.00), and are the one orientation tried for a film. That plane is stretched or squeezed equally in all directions, as a substrate would hold it, with a positive misfit for a stretch, while the atoms, the thickness and the tilt of the cell's third axis relax. The cell is bulk crystal, with no surface or interface.

At a misfit of -2.0% the points were:

```
point 1
DAV:  10    -0.924808118647E+03    0.16964E-05   -0.44016E-06  3248   0.174E-02
   1 F= -.92480812E+03 E0= -.92480812E+03  d E =-.321116-141
  in kB      31.88277    29.84448    -5.14223    -0.02568     0.65188     0.24047
  largest force 100.8 meV/Å
point 2
DAV:  11    -0.924828097282E+03    0.25132E-06   -0.13819E-05  4688   0.229E-02
   1 F= -.92482810E+03 E0= -.92482810E+03  d E =-.117787E-94
  in kB      32.20891    30.81345    -2.27342     0.30943     0.41459    -0.11220
  largest force 31.2 meV/Å
point 3
DAV:   8    -0.924829594670E+03    0.73501E-06   -0.59729E-06  3408   0.182E-02
   1 F= -.92482959E+03 E0= -.92482959E+03  d E =-.442182E-78
  in kB      32.66994    30.78719    -1.56237     0.35566     0.21566    -0.06774
  largest force 8.8 meV/Å
```

The last point's cell, positions and forces are:

```
  volume of cell :      809.27
      direct lattice vectors                 reciprocal lattice vectors
     8.274221510 -0.002221839  0.007063058     0.120856926  0.021619208  0.007229229
    -1.668896659  9.313844199  0.047001552    -0.000000202  0.107195652  0.033957571
    -0.033023157 -3.321252695 10.484373134    -0.000081417 -0.000495124  0.095222944

 POSITION                                       TOTAL-FORCE (eV/Angst)
 -----------------------------------------------------------------------------------
      0.47630      4.31385      4.49890        -0.000473     -0.005423     -0.000919
      6.09600      1.67652      6.03953         0.000473      0.005423      0.000919
      1.86148      2.77389      9.24091         0.000137      0.000696     -0.005945
      6.20974     -2.05284      9.40738         0.000307     -0.000704      0.001691
     -1.01554      2.83128      9.34830        -0.003424      0.002364     -0.003068
      4.71082      3.21648      1.29752        -0.000137     -0.000696      0.005945
     -1.19675      4.79099      6.54570        -0.000466      0.001892      0.001763
      3.44237      1.64911      6.12501         0.000380     -0.002621      0.000910
     -0.88839      6.54854      4.58605        -0.000837      0.000228     -0.003500
      7.46070     -0.55817      5.95239         0.000837     -0.000228      0.003500
      5.81417      5.04983      9.82767         0.000663      0.004015     -0.001396
      0.36085      5.86324      9.11904         0.000837      0.001847      0.001510
      4.62629      1.22617      3.84402        -0.000409      0.001555     -0.000393
      3.63533     -0.39571      9.40065        -0.002481     -0.001137     -0.003350
      6.14313      6.44942      1.19999         0.000154     -0.000360      0.002308
      0.36256      8.04321      1.13105        -0.000307      0.000704     -0.001691
      6.21145      0.12713      1.41940        -0.000837     -0.001847     -0.001510
      4.86836     -0.61626      5.79725         0.000675     -0.003125     -0.002710
      4.56084      2.78371      9.52241         0.000005     -0.005077     -0.005493
      2.01146      3.20666      1.01603        -0.000005      0.005077      0.005493
      6.08124      4.19900      4.17401        -0.001817      0.002758     -0.001433
      2.00370     -0.48289      4.13508         0.000503     -0.000877     -0.000002
      3.12993      4.34126      4.41343        -0.000380      0.002621     -0.000910
      0.49106      1.79137      6.36443         0.001817     -0.002758      0.001433
      2.93697      6.38608      1.13779         0.002481      0.001137      0.003350
      7.58784      3.15909      1.19014         0.003424     -0.002364      0.003068
      3.22897      5.01231      9.84460        -0.000795      0.007145     -0.005084
      3.34333      0.97806      0.69384         0.000795     -0.007145      0.005084
      1.70394      6.60662      4.74119        -0.000675      0.003125      0.002710
      4.58730      7.52984      3.88585        -0.000010      0.000470     -0.000249
      0.42917     -0.45905      9.33845        -0.000154      0.000360     -0.002308
      7.76905      1.19938      3.99274         0.000466     -0.001892     -0.001763
      1.94601      4.76420      6.69442         0.000409     -0.001555      0.000393
      4.56860      6.47325      6.40336        -0.000503      0.000877      0.000002
      1.98500     -1.53947      6.65259         0.000010     -0.000470      0.000249
      0.75813      0.94054      0.71077        -0.000663     -0.004015      0.001396
      3.10687      3.37440     10.05851         0.001516     -0.001444     -0.000836
      5.97762      3.43270     10.11241         0.002168     -0.003371      0.000475
      4.50825      5.94618     10.35763        -0.000756     -0.001201      0.001350
      2.06405      0.04419      0.18081         0.000756      0.001201     -0.001350
      7.56709      1.07009      5.59127         0.002119      0.000352     -0.002148
      4.72452      0.98072      5.43907        -0.001807      0.002923     -0.001385
     -0.99479      4.92028      4.94717        -0.002119     -0.000352      0.002148
      1.84778      5.00965      5.09937         0.001807     -0.002923      0.001385
      0.36586      7.53253      5.11255        -0.000752      0.000133      0.001209
      6.20644     -1.54216      5.42589         0.000752     -0.000133     -0.001209
      3.46543      2.61597      0.47993        -0.001516      0.001444      0.000836
      0.59468      2.55767      0.42602        -0.002168      0.003371     -0.000475
     -0.00486     -2.47037      7.87293        -0.000164     -0.002408      0.001760
      6.57716      8.46074      2.66551         0.000164      0.002408     -0.001760
      4.50906      5.30304      2.64007        -0.001752      0.000817     -0.001661
      2.06324      0.68733      7.89837         0.001752     -0.000817      0.001661
      0.30340      3.71283      7.80510        -0.000395     -0.000147     -0.000192
      6.26890      2.27754      2.73334         0.000395      0.000147      0.000192
      1.99355      1.91311      4.18649         0.000579      0.000218     -0.000078
      0.45919      5.78033      0.83599        -0.003601     -0.003149      0.000771
      6.11311      0.21004      9.70245         0.003601      0.003149     -0.000771
      4.57875      4.07726      6.35195        -0.000579     -0.000218      0.000078
      2.64524      8.48136      2.63813         0.000836      0.000731     -0.003495
      3.92707     -2.49099      7.90031        -0.000836     -0.000731      0.003495
 -----------------------------------------------------------------------------------
    total drift:                                0.000000     -0.000000      0.000000
```

The levels, in eV, are:

```
on the mesh  k = 0.5000 0.5000 0.0000  highest filled 3.2527  lowest empty 7.6906
on the mesh  k = 0.5000 0.0000 0.5000  highest filled 3.1993  lowest empty 7.3571
at an edge   k = -0.3333 0.3333 0.0000  highest filled 3.2453  lowest empty 7.6461
at an edge   k = 0.3333 0.0000 0.3333  highest filled 3.2253  lowest empty 7.4267
```

The gap is 7.3571 − 3.2527 = 4.1044 eV.

At a misfit of +2.0% the points were:

```
point 1
DAV:  10    -0.924879818368E+03    0.67674E-06   -0.22337E-06  3200   0.128E-02
   1 F= -.92487982E+03 E0= -.92487982E+03  d E =-.382162E-54
  in kB     -29.99946   -24.34650     0.04973    -0.22258     0.56899     0.00357
  largest force 33.6 meV/Å
point 2
DAV:  10    -0.924883016025E+03    0.96358E-06   -0.43583E-06  3160   0.161E-02
   1 F= -.92488302E+03 E0= -.92488302E+03  d E =-.990340E-32
  in kB     -30.52262   -25.00189    -1.66245    -0.34982     0.17280    -0.06560
  largest force 8.7 meV/Å
```

The last point's cell, positions and forces are:

```
  volume of cell :      851.25
      direct lattice vectors                 reciprocal lattice vectors
     8.611943415 -0.002316748 -0.002700803     0.116125853  0.020836211  0.007778040
    -1.737028233  9.693931828 -0.034831757     0.000039053  0.103293393  0.035923207
    -0.046747771 -3.550824982 10.210073555     0.000030851  0.000357898  0.098067097

 POSITION                                       TOTAL-FORCE (eV/Angst)
 -----------------------------------------------------------------------------------
      0.44477      4.54582      4.22065        -0.002812      0.003300      0.002336
      6.38340      1.59497      5.95189         0.002812     -0.003300     -0.002336
      1.97076      2.90555      8.86426        -0.000926     -0.000965      0.002519
      6.48829     -2.26755      9.15470         0.000931     -0.000525      0.001692
     -1.11731      2.97239      8.95283        -0.000864      0.005036      0.001435
      4.85740      3.23524      1.30828         0.000926      0.000965     -0.002519
     -1.24406      4.96029      6.28623        -0.000815      0.000412      0.000783
      3.65338      1.51431      6.07035        -0.000899     -0.004496     -0.002113
     -0.91442      6.79553      4.38514        -0.000176     -0.000947      0.001615
      7.74259     -0.65474      5.78740         0.000176      0.000947     -0.001615
      6.00124      5.15913      9.46677        -0.001564     -0.000817      0.005667
      0.37853      6.05223      8.78514         0.000966      0.000040      0.002719
      4.87799      1.22554      3.78971        -0.001117      0.000516      0.001785
      3.76853     -0.61083      9.15179         0.000161     -0.000532      0.001525
      6.40108      6.73888      1.06528         0.000297     -0.000427     -0.002940
      0.33988      8.40834      1.01785        -0.000931      0.000525     -0.001692
      6.44963      0.08856      1.38740        -0.000966     -0.000040     -0.002719
      5.14148     -0.70429      5.66248         0.000906     -0.000729     -0.006752
      4.71911      2.89749      9.17209        -0.001119      0.000961      0.008572
      2.10906      3.24330      1.00046         0.001119     -0.000961     -0.008572
      6.34120      4.45953      3.92298        -0.001679      0.005706      0.000311
      2.02386     -0.56929      4.05162         0.000866      0.000653      0.001340
      3.17478      4.62648      4.10219         0.000899      0.004496      0.002113
      0.48697      1.68126      6.24956         0.001679     -0.005706     -0.000311
      3.05964      6.75162      1.02075        -0.000161      0.000532     -0.001525
      7.94547      3.16840      1.21971         0.000864     -0.005036     -0.001435
      3.39689      5.14835      9.44200        -0.001620     -0.001506      0.002896
      3.43127      0.99244      0.73054         0.001620      0.001506     -0.002896
      1.68669      6.84508      4.51007        -0.000906      0.000729      0.006752
      4.76521      7.81685      3.65376         0.000332      0.000495      0.000625
      0.42709     -0.59809      9.10726        -0.000297      0.000427      0.002940
      8.07223      1.18050      3.88631         0.000815     -0.000412     -0.000783
      1.95018      4.91525      6.38283         0.001117     -0.000516     -0.001785
      4.80430      6.71008      6.12092        -0.000866     -0.000653     -0.001340
      2.06296     -1.67606      6.51878        -0.000332     -0.000495     -0.000625
      0.82693      0.98166      0.70577         0.001564      0.000817     -0.005667
      3.24447      3.50521      9.66619         0.001478     -0.000768      0.000923
      6.17745      3.51861      9.70736        -0.001731     -0.002286     -0.003987
      4.68780      6.06702      9.96609        -0.001255     -0.000006     -0.000463
      2.14036      0.07377      0.20645         0.001255      0.000006      0.000463
      7.85257      0.99236      5.47786        -0.002879      0.005884     -0.002873
      4.97858      0.92515      5.37998         0.003159      0.000080      0.002949
     -1.02440      5.14843      4.69469         0.002879     -0.005884      0.002873
      1.84959      5.21564      4.79256        -0.003159     -0.000080     -0.002949
      0.35466      7.77901      4.89154         0.001039     -0.001740     -0.005352
      6.47351     -1.63822      5.28100        -0.001039      0.001740      0.005352
      3.58370      2.63558      0.50636        -0.001478      0.000768     -0.000923
      0.65072      2.62218      0.46518         0.001731      0.002286      0.003987
      0.02396     -2.65308      7.67424        -0.000639     -0.000784      0.000824
      6.80421      8.79387      2.49830         0.000639      0.000784     -0.000824
      4.68360      5.53809      2.39178        -0.001936      0.003690     -0.000528
      2.14457      0.60270      7.78076         0.001936     -0.003690      0.000528
      0.30894      3.82400      7.45958         0.001746      0.005283     -0.000219
      6.51922      2.31679      2.71296        -0.001746     -0.005283      0.000219
      2.07341      1.78610      4.25475        -0.001919     -0.000230      0.001837
      0.44344      6.17756      0.63035         0.001534     -0.001963      0.003188
      6.38473     -0.03677      9.54219        -0.001534      0.001963     -0.003188
      4.75476      4.35469      5.91779         0.001919      0.000230     -0.001837
      4.56540     -0.86750      2.53322        -0.001009      0.000723      0.002078
      2.26277      7.00829      7.63932         0.001009     -0.000723     -0.002078
 -----------------------------------------------------------------------------------
    total drift:                               -0.000000      0.000000      0.000000
```

The levels, in eV, are:

```
on the mesh  k = 0.5000 0.5000 0.0000  highest filled 2.7080  lowest empty 7.1046
on the mesh  k = 0.5000 0.0000 0.5000  highest filled 2.6800  lowest empty 6.7682
at an edge   k = -0.3333 0.3333 0.0000  highest filled 2.7019  lowest empty 7.0947
at an edge   k = 0.3333 0.0000 0.3333  highest filled 2.6867  lowest empty 6.8365
```

The gap is 6.7682 − 2.7080 = 4.0602 eV.

The stress that the unstrained cell keeps does work on any strain, which would favour one sign. So the strain energy is the energy less V₀ σ₀:ε, where ε is the whole strain of the relaxed cell. Together, the points are:

| misfit (%) | energy (meV/atom) | strain energy (meV/atom) | from the elastic tensor (meV/atom) | mean tension in the plane (GPa) | strain along the normal (%) | space group | gap (eV) |
| --- | --- | --- | --- | --- | --- | --- | --- |
| -2.0 | 5.61 | 5.56 | 5.17 | -3.338 | 1.51 | P-1 | 4.104 |
| 0.0 | 0.00 | 0.00 | 0.00 | 0.000 | 0.00 | P-1 | 4.107 |
| 2.0 | 4.72 | 4.76 | 5.17 | 2.620 | -1.44 | P-1 | 4.060 |

The elastic tensor gives this plane a biaxial modulus M of 149.6 GPa, an energy of M e² per volume, and a strain along the normal of -0.73 e. The strain energies depart from that as the response stops being linear.

A strain can split a band edge or change which band it is, so the gap's slope is given for each side, from the unstrained point and the nearest other. For each 1% by which the misfit rises it is +1 meV when squeezed and -24 meV when stretched.

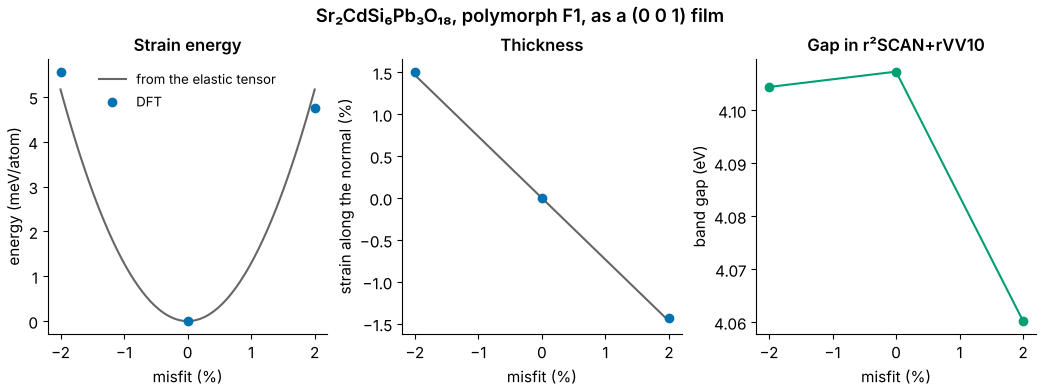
The strain energy of polymorph F1 when its (0 0 1) plane is stretched or squeezed equally in all directions (left), and its strain along the normal (middle) and its gap in DFT (right). The grey lines are what the elastic tensor predicts.

### How far to trust it

The error bars are those of the fits, and leave out the functional's error and the effect of temperature. These runs follow this polymorph alone, in its own cell and symmetry, so they would miss most transitions. These gaps are those of r²SCAN+rVV10, which are usually too small, so their changes mean more than their sizes.

## Ideal strength of Sr2CdSi6Pb3O18, polymorph F1

The ideal strength is the highest stress that a perfect crystal bears before it gives way. A real one fails at its flaws far sooner, but the ideal strength sets the limit, and shows which bonds go first and whether shear or tension is the easier way to fail.

This polymorph has several orderings, and the values are for one of them: F1-1, 60 atoms in P-1, standing for 58% of the weight at 300 K.

The settings and the unstrained structure are those of the elastic constants: VASP with plane waves up to 600 eV and r²SCAN+rVV10, in a cell of 60 atoms with a 2×2×2 k-mesh. There is no spin polarisation or spin–orbit coupling. A load is applied in steps, each to the last one's relaxed cell. One strain is imposed, and the other five and the atoms relax until those stresses match the unstrained cell's, to forces under 10 meV/Å, or 20 after eight points. A relaxation starts from a guess in the open learned potential PET-OMat, where that stays near the start. That guess could break a bond too soon, so where the stress falls by over 3% straight after its highest, the step is done again without it. A load ends once its stress has fallen by about 2% from its highest, or after twelve steps, or at a step that doesn't settle. So only the first peak is found, which may be a slip or a change of structure rather than a fracture. The first pull is across the most widely spaced planes. The shear slides the most widely spaced planes along their shortest repeat, in one sense only. The cell keeps whatever symmetry the load leaves it, so a weaker way of failing that breaks that symmetry, or needs a larger cell, would be missed. The numbers of k-points and of points in the Fourier grids stay as they were, so along a stretch the k-mesh gets finer and the grids coarser.

For each point the listings have VASP's last cycle, its energy in eV and its stress, and then the largest force. The stress is in kbar, in the order xx, yy, zz, xy, yz, zx, and is positive in compression. In the tables it is multiplied by −0.1 and resolved on the load. It is the true stress, and the strain is the engineering one. Normal stresses first have the finite basis's offset taken off, which is 0.174 GPa, with tension positive, times the unstrained volume over the cell's own. The unstrained cell keeps a stress of -0.015 -0.013 0.003 -0.010 0.006 -0.010 GPa, with tension positive and in the order xx, yy, zz, yz, xz, xy. Indices are the conventional cell's, and Cartesian directions refer to the frame that has x along a and y in the plane of a and b. The unstrained cell's last point was:

```
DAV:  14    -0.925166061943E+03   -0.21828E-10   -0.28507E-09  2264   0.320E-04
   1 F= -.92516606E+03 E0= -.92516606E+03  d E =-.682159E-37
  in kB      -1.59470    -1.61682    -1.77228     0.09821     0.09663    -0.06018
```

Gaps are followed on the k-mesh alone, whose points are in the calculated cell's reciprocal vectors, so the true one may be smaller.

The levels, in eV, are:

```
on the mesh  k = 0.5000 0.5000 0.0000  highest filled 2.9759  lowest empty 7.4246
on the mesh  k = 0.5000 0.0000 0.5000  highest filled 2.9292  lowest empty 7.0832
```

The gap is 7.0832 − 2.9759 = 4.1073 eV.

### The pull across (0 0 1)

In Cartesian axes the pull is along (0.00, 0.00, 1.00). Each step adds a strain of 4% to the last cell.

Step 1:

```
point 1
DAV:  10    -0.924746444052E+03    0.44626E-06   -0.24577E-06  3176   0.134E-02
   1 F= -.92474644E+03 E0= -.92474644E+03  d E =-.681948-108
  in kB       0.50206     0.31181   -39.16751     0.23149     0.53727     0.27069
  largest force 108.6 meV/Å
point 2
DAV:  12    -0.924765434735E+03   -0.22955E-06   -0.58699E-06  3600   0.177E-02
   1 F= -.92476543E+03 E0= -.92476543E+03  d E =-.979359E-77
  in kB      -1.69663    -1.83266   -40.97132     0.29355     0.24291     0.02844
  largest force 40.4 meV/Å
point 3
DAV:  10    -0.924766836965E+03    0.19381E-05   -0.15079E-05  4672   0.177E-02
   1 F= -.92476684E+03 E0= -.92476684E+03  d E =-.665982E-63
  in kB      -1.59306    -1.52414   -40.39911     0.13443     0.08295    -0.04876
  largest force 9.9 meV/Å
```

The last point's cell, positions and forces are:

```
  volume of cell :      848.60
      direct lattice vectors                 reciprocal lattice vectors
     8.369791264 -0.015770499 -0.001238987     0.119518967  0.021555123  0.007159416
    -1.703336765  9.426588457  0.054443064     0.000204490  0.105928805  0.033081667
    -0.038449380 -3.354038034 10.739999907     0.000012751 -0.000534486  0.092942999

 POSITION                                       TOTAL-FORCE (eV/Angst)
 -----------------------------------------------------------------------------------
      0.44982      4.39497      4.66214         0.001755     -0.004156     -0.005129
      6.17819      1.66181      6.13106        -0.001755      0.004156      0.005129
      1.88755      2.84714      9.45470         0.000913     -0.002455     -0.002206
      6.27528     -2.09102      9.66687         0.000388     -0.001068     -0.002975
     -1.05809      2.94919      9.58014        -0.002184      0.002032      0.000165
      4.74046      3.20964      1.33850        -0.000913      0.002455      0.002206
     -1.23717      4.85872      6.70091         0.001276     -0.001256      0.002149
      3.50724      1.59093      6.25455        -0.000184     -0.002506      0.002241
     -0.91451      6.64222      4.76105        -0.001109      0.002158     -0.001020
      7.54252     -0.58544      6.03216         0.001109     -0.002158      0.001020
      5.84475      5.11800     10.09911         0.000188      0.002664     -0.002802
      0.35297      5.95510      9.35933         0.000689     -0.000328      0.000733
      4.71099      1.21856      3.93997         0.001257      0.002377      0.000208
      3.67269     -0.41665      9.66644        -0.000233     -0.002077     -0.009700
      6.18995      6.52258      1.19768         0.001659      0.001695      0.003043
      0.35272      8.14780      1.12634        -0.000388      0.001068      0.002975
      6.27503      0.10168      1.43387        -0.000689      0.000328     -0.000733
      4.95382     -0.64373      5.87490        -0.000443     -0.002895     -0.000446
      4.59424      2.84881      9.77569         0.001918     -0.007883      0.001707
      2.03376      3.20797      1.01751        -0.001918      0.007883     -0.001707
      6.14109      4.29705      4.28456        -0.001553      0.003743      0.003378
      2.00310     -0.50312      4.26838        -0.001040      0.000847      0.000159
      3.12077      4.46585      4.53866         0.000184      0.002506     -0.002241
      0.48691      1.75973      6.50865         0.001553     -0.003743     -0.003378
      2.95531      6.47343      1.12676         0.000233      0.002077      0.009700
      7.68610      3.10759      1.21306         0.002184     -0.002032     -0.000165
      3.25429      5.08237     10.10106        -0.000294      0.005899     -0.004525
      3.37371      0.97441      0.69215         0.000294     -0.005899      0.004525
      1.67418      6.70051      4.91830         0.000443      0.002895      0.000446
      4.63088      7.59781      3.97266        -0.000600      0.001410     -0.000829
      0.43805     -0.46580      9.59553        -0.001659     -0.001695     -0.003043
      7.86518      1.19806      4.09230        -0.001276      0.001256     -0.002149
      1.91701      4.83822      6.85324        -0.001257     -0.002377     -0.000208
      4.62491      6.55990      6.52483         0.001040     -0.000847     -0.000159
      1.99712     -1.54103      6.82054         0.000600     -0.001410      0.000829
      0.78326      0.93878      0.69409        -0.000188     -0.002664      0.002802
      3.13395      3.43905     10.30056        -0.000702     -0.000683     -0.001419
      6.01681      3.49293     10.36314         0.003333     -0.002859      0.000633
      4.53560      6.01238     10.62395        -0.000823     -0.001185      0.000749
      2.09240      0.04440      0.16925         0.000823      0.001185     -0.000749
      7.65073      1.04648      5.69611         0.002222      0.001137     -0.002144
      4.80140      0.95959      5.54259        -0.001161      0.002254     -0.000134
     -1.02272      5.01030      5.09709        -0.002222     -0.001137      0.002144
      1.82661      5.09719      5.25062         0.001161     -0.002254      0.000134
      0.33937      7.63434      5.27849        -0.000630      0.000248      0.001200
      6.28864     -1.57756      5.51471         0.000630     -0.000248     -0.001200
      3.49406      2.61773      0.49264         0.000702      0.000683      0.001419
      0.61120      2.56385      0.43007        -0.003333      0.002859     -0.000633
     -0.01781     -2.49082      8.07731        -0.002032     -0.000107      0.002248
      6.64581      8.54760      2.71590         0.002032      0.000107     -0.002248
      4.52396      5.35481      2.67632        -0.001149      0.000685     -0.001008
      2.10404      0.70197      8.11688         0.001149     -0.000685      0.001008
      0.27134      3.76264      7.97791        -0.000363      0.001212      0.004311
      6.35666      2.29414      2.81530         0.000363     -0.001212     -0.004311
      2.00112      1.88489      4.39379        -0.000944      0.000903      0.002400
      0.45987      5.89638      0.75541        -0.004348      0.003271      0.003407
      6.16813      0.16040     10.03780         0.004348     -0.003271     -0.003407
      4.62688      4.17189      6.39942         0.000944     -0.000903     -0.002400
      4.39947     -0.82852      2.64422         0.000575      0.001070     -0.001195
      2.22854      6.88530      8.14898        -0.000575     -0.001070      0.001195
 -----------------------------------------------------------------------------------
    total drift:                                0.000000      0.000000     -0.000000
```

The levels, in eV, are:

```
on the mesh  k = 0.5000 0.5000 0.0000  highest filled 2.6653  lowest empty 7.1143
on the mesh  k = 0.5000 0.0000 0.5000  highest filled 2.6280  lowest empty 6.8169
```

The gap is 6.8169 − 2.6653 = 4.1516 eV.

Step 2:

```
point 1
DAV:  10    -0.923537281471E+03    0.24828E-06   -0.19662E-06  3144   0.110E-02
   1 F= -.92353728E+03 E0= -.92353728E+03  d E =-.101818E-98
  in kB       0.48618    -0.13778   -79.15042     0.12222     0.30555    -0.12474
  largest force 42.9 meV/Å
point 2
DAV:  12    -0.923555398065E+03    0.24245E-05   -0.23469E-06  3360   0.164E-02
   1 F= -.92355540E+03 E0= -.92355540E+03  d E =-.199251E-58
  in kB      -1.61313    -1.10265   -78.45117     0.11156     0.73016    -0.07975
  largest force 71.3 meV/Å
point 3
DAV:  13    -0.923574998159E+03   -0.29795E-07   -0.11396E-05  4272   0.127E-02
   1 F= -.92357500E+03 E0= -.92357500E+03  d E =-.378279E-46
  in kB      -3.68655    -1.16473   -75.64884     0.21170     1.75121    -0.38388
  largest force 193.4 meV/Å
point 4
DAV:  11    -0.923604634899E+03    0.28090E-06   -0.13776E-05  4992   0.285E-02
   1 F= -.92360463E+03 E0= -.92360463E+03  d E =-.536328E-46
  in kB      -8.33136    -4.00464   -71.96119     0.37497     1.80202    -0.02695
  largest force 245.4 meV/Å
point 5
DAV:  12    -0.923617631666E+03    0.13278E-05   -0.18986E-05  5368   0.211E-02
   1 F= -.92361763E+03 E0= -.92361763E+03  d E =-.630325E-42
  in kB     -11.08481    -8.29454   -71.06257     0.05098    -0.29306     1.32875
  largest force 239.4 meV/Å
point 6
DAV:  12    -0.923697122451E+03   -0.22310E-05   -0.40638E-06  3336   0.149E-02
   1 F= -.92369712E+03 E0= -.92369712E+03  d E =-.650452E-58
  in kB      -9.55336    -6.69346   -66.88728     0.00790    -0.59864     0.61624
  largest force 206.1 meV/Å
point 7
DAV:  12    -0.923733806148E+03    0.11878E-05   -0.23637E-06  3008   0.138E-02
   1 F= -.92373381E+03 E0= -.92373381E+03  d E =-.157100E-75
  in kB      -0.67645    -0.66469   -62.68761     0.01985    -0.39902    -0.61984
  largest force 193.0 meV/Å
point 8
DAV:  12    -0.923754983850E+03    0.17498E-06   -0.70335E-06  3736   0.148E-02
   1 F= -.92375498E+03 E0= -.92375498E+03  d E =-.132909E-68
  in kB      -0.74520    -1.33888   -59.20568     0.18245    -1.81842    -0.69669
  largest force 101.2 meV/Å
point 9
DAV:  11    -0.923754346475E+03    0.12045E-05   -0.28006E-05  6016   0.176E-02
   1 F= -.92375435E+03 E0= -.92375435E+03  d E =-.500390E-53
  in kB      -2.28559    -2.04234   -61.41598     0.06183    -0.96305     0.65085
  largest force 138.1 meV/Å
point 10
DAV:  10    -0.923758722360E+03    0.58198E-06   -0.15352E-05  4656   0.182E-02
   1 F= -.92375872E+03 E0= -.92375872E+03  d E =-.178281E-42
  in kB      -1.17501    -2.27356   -60.21960     0.13739    -1.21881    -0.16276
  largest force 23.2 meV/Å
point 11
DAV:   8    -0.923759745116E+03   -0.27898E-06   -0.42592E-06  3584   0.178E-02
   1 F= -.92375975E+03 E0= -.92375975E+03  d E =-.242216E-39
  in kB      -1.49909    -2.12515   -60.57551     0.08416    -1.21251     0.01831
  largest force 9.4 meV/Å
```

The last point's cell, positions and forces are:

```
  volume of cell :      870.69
      direct lattice vectors                 reciprocal lattice vectors
     8.332093398 -0.029825013 -0.024234042     0.120113183  0.021615884  0.006171632
    -1.711576234  9.366376556  0.505597053     0.000455230  0.105401513  0.026797819
    -0.062028549 -2.800102494 11.014451419     0.000243377 -0.004790693  0.089573291

 POSITION                                       TOTAL-FORCE (eV/Angst)
 -----------------------------------------------------------------------------------
      0.33451      4.66847      5.36564         0.004113     -0.005124     -0.001524
      6.22397      1.86798      6.13017        -0.004113      0.005124      0.001524
      1.84684      3.26372     10.18767        -0.001559     -0.003593     -0.005622
      6.22160     -1.59187      9.88671         0.001610     -0.001238      0.002724
     -1.09035      3.38072     10.46161        -0.002303     -0.000951     -0.000933
      4.71165      3.27273      1.30815         0.001559      0.003593      0.005622
     -1.23819      5.20219      7.49007        -0.000587     -0.004561      0.001481
      3.56304      1.86545      6.32537         0.000403      0.001610     -0.002680
     -0.93923      6.94882      5.49385         0.000949     -0.001796     -0.000120
      7.49772     -0.41237      6.00197        -0.000949      0.001796      0.000120
      5.78837      5.55702     10.84478         0.000622     -0.004228      0.001207
      0.32141      6.45205     10.09283        -0.001533      0.001439      0.000820
      4.69709      1.41063      3.94679        -0.000864      0.007992     -0.000254
      3.67266      0.11830      9.86077        -0.000598      0.003634     -0.002146
      6.14541      6.50391      1.78144        -0.001683     -0.003494     -0.000432
      0.33689      8.12832      1.60910        -0.001610      0.001238     -0.002724
      6.23708      0.08440      1.40299         0.001533     -0.001439     -0.000820
      4.92285     -0.39497      5.90146        -0.000340      0.004531     -0.001668
      4.54779      3.26922     10.62432         0.000413     -0.001754     -0.001215
      2.01069      3.26723      0.87150        -0.000413      0.001754      0.001215
      5.95668      4.70798      5.09672        -0.002209     -0.005709      0.000551
      2.04708     -0.23510      4.35554         0.001233      0.002092     -0.000047
      2.99545      4.67100      5.17045        -0.000403     -0.001610      0.002680
      0.60181      1.82847      6.39909         0.002209      0.005709     -0.000551
      2.88583      6.41815      1.63504         0.000598     -0.003634      0.002146
      7.64884      3.15573      1.03420         0.002303      0.000951      0.000933
      3.19452      5.51428     10.81798         0.000411     -0.002427      0.002237
      3.36397      1.02217      0.67784        -0.000411      0.002427     -0.002237
      1.63564      6.93142      5.59435         0.000340     -0.004531      0.001668
      4.53018      7.62965      4.48754        -0.000485      0.001030      0.001775
      0.41308      0.03254      9.71437         0.001683      0.003494      0.000432
      7.79668      1.33425      4.00575         0.000587      0.004561     -0.001481
      1.86140      5.12582      7.54902         0.000864     -0.007992      0.000254
      4.51141      6.77155      7.14027        -0.001233     -0.002092      0.000047
      2.02831     -1.09321      7.00827         0.000485     -0.001030     -0.001775
      0.77012      0.97943      0.65103        -0.000622      0.004228     -0.001207
      3.06347      3.87465     11.06893        -0.002361      0.001139     -0.000843
      5.94871      3.95403     11.20978        -0.002334     -0.002584     -0.000521
      4.46931      6.46306     11.31297        -0.000463      0.005082     -0.000852
      2.08918      0.07339      0.18285         0.000463     -0.005082      0.000852
      7.64717      1.20385      5.62394         0.006756      0.001029      0.002870
      4.81950      1.21527      5.56048        -0.000760      0.002093      0.001993
     -1.08868      5.33260      5.87188        -0.006756     -0.001029     -0.002870
      1.73899      5.32118      5.93533         0.000760     -0.002093     -0.001993
      0.34407      7.92969      5.93091         0.000319     -0.001033      0.000396
      6.21442     -1.39324      5.56490        -0.000319      0.001033     -0.000396
      3.49501      2.66180      0.42688         0.002361     -0.001139      0.000843
      0.60978      2.58242      0.28603         0.002334      0.002584      0.000521
      8.25930     -2.02269      8.21093         0.000434     -0.000494     -0.001120
     -1.70081      8.55914      3.28488        -0.000434      0.000494      0.001120
      4.47574      5.27767      3.18401         0.002560     -0.008283     -0.003666
      2.08275      1.25878      8.31180        -0.002560      0.008283      0.003666
      0.25222      4.43811      8.98554         0.001151     -0.005699     -0.003248
      6.30627      2.09833      2.51027        -0.001151      0.005699      0.003248
      1.99179      2.15827      4.52209        -0.006580     -0.003041      0.006006
      0.44387      5.79926      1.35741        -0.002063     -0.003299      0.002850
      6.11462      0.73719     10.13840         0.002063      0.003299     -0.002850
      4.56669      4.37818      6.97372         0.006580      0.003041     -0.006006
      2.60016      8.59869      3.26063         0.000893     -0.001365     -0.003537
      3.95833     -2.06224      8.23518        -0.000893      0.001365      0.003537
 -----------------------------------------------------------------------------------
    total drift:                                0.000000      0.000000     -0.000000
```

The levels, in eV, are:

```
on the mesh  k = 0.5000 0.0000 0.0000  highest filled 2.3805  lowest empty 6.7436
on the mesh  k = 0.5000 0.0000 0.5000  highest filled 2.3382  lowest empty 6.4101
```

The gap is 6.4101 − 2.3805 = 4.0296 eV.

Step 3:

```
point 1
DAV:  10    -0.921312416293E+03   -0.10889E-05   -0.33762E-06  3248   0.127E-02
   1 F= -.92131242E+03 E0= -.92131242E+03  d E =-.542100E-47
  in kB     -26.80898   -22.92551  -163.20053    -0.90729     2.60698    -0.86688
  largest force 1632.8 meV/Å
point 2
DAV:  12    -0.922029788332E+03   -0.27299E-07   -0.12438E-05  4704   0.176E-02
   1 F= -.92202979E+03 E0= -.92202979E+03  d E =-.356382E-38
  in kB      -0.26836    -0.88223   -86.58733    -0.19809     0.76620    -1.75568
  largest force 770.2 meV/Å
point 3
DAV:  12    -0.922079820001E+03   -0.25579E-06   -0.28794E-06  3328   0.118E-02
   1 F= -.92207982E+03 E0= -.92207982E+03  d E =-.642526E-30
  in kB       0.59928     0.01314   -91.15933     0.14673     1.19567     0.74508
  largest force 377.3 meV/Å
point 4
DAV:  13    -0.922134668544E+03    0.10432E-05   -0.43344E-06  3080   0.213E-02
   1 F= -.92213467E+03 E0= -.92213467E+03  d E =-.157255E-20
  in kB      -2.08471    -1.91240   -98.50333    -0.02191     1.72106     0.36405
  largest force 311.1 meV/Å
point 5
DAV:  12    -0.922180995012E+03   -0.15935E-06   -0.44109E-06  3480   0.180E-02
   1 F= -.92218100E+03 E0= -.92218100E+03  d E =-.571814E-22
  in kB      -2.06393    -1.79181   -87.66782    -1.34831     0.49449    -0.59002
  largest force 242.8 meV/Å
point 6
DAV:  11    -0.922219588304E+03   -0.68859E-06   -0.11208E-05  4480   0.166E-02
   1 F= -.92221959E+03 E0= -.92221959E+03  d E =-.219579E-36
  in kB      -0.69189    -0.62816   -76.50707    -0.86216    -0.92152     0.27804
  largest force 415.7 meV/Å
point 7
DAV:  12    -0.922294347817E+03   -0.83583E-06   -0.10670E-05  4736   0.180E-02
   1 F= -.92229435E+03 E0= -.92229435E+03  d E =-.248449E-38
  in kB      -0.31742     0.36551   -73.98393    -0.24432    -0.41999    -0.22120
  largest force 220.2 meV/Å
point 8
DAV:  12    -0.922352491140E+03   -0.23150E-05   -0.12994E-05  4824   0.167E-02
   1 F= -.92235249E+03 E0= -.92235249E+03  d E =-.144325E-32
  in kB      -0.93438    -0.28518   -75.75012    -0.66726    -0.07952    -0.38371
  largest force 300.1 meV/Å
point 9
DAV:  11    -0.922399614052E+03    0.22784E-05   -0.99507E-06  4168   0.238E-02
   1 F= -.92239961E+03 E0= -.92239961E+03  d E =-.432093E-30
  in kB      -1.22055    -1.39953   -73.32753    -0.53190    -0.85782    -0.71969
  largest force 227.6 meV/Å
point 10
DAV:  11    -0.922447344247E+03    0.11896E-05   -0.10327E-05  3928   0.173E-02
   1 F= -.92244734E+03 E0= -.92244734E+03  d E =-.164089E-38
  in kB      -1.63023    -2.55248   -68.70564    -0.70552    -1.04611     0.15767
  largest force 131.1 meV/Å
point 11
DAV:  11    -0.922464620108E+03    0.25192E-05   -0.13654E-05  4968   0.259E-02
   1 F= -.92246462E+03 E0= -.92246462E+03  d E =-.137181E-50
  in kB      -0.74052    -0.22941   -59.65294     0.05183    -1.64246    -0.70830
  largest force 174.2 meV/Å
point 12
DAV:  11    -0.922470077576E+03   -0.90972E-06   -0.18055E-05  5472   0.204E-02
   1 F= -.92247008E+03 E0= -.92247008E+03  d E =-.117426E-54
  in kB      -1.68867    -1.30171   -64.45274     0.79596    -2.33991     0.25496
  largest force 118.2 meV/Å
point 13
DAV:  10    -0.922476976337E+03   -0.26437E-05   -0.24732E-05  6120   0.180E-02
   1 F= -.92247698E+03 E0= -.92247698E+03  d E =-.177237E-50
  in kB      -1.16812    -2.05638   -62.63159    -0.22195    -1.92743     0.55785
  largest force 104.6 meV/Å
point 14
DAV:   9    -0.922477981641E+03   -0.40305E-06   -0.21339E-05  5744   0.247E-02
   1 F= -.92247798E+03 E0= -.92247798E+03  d E =-.578936E-48
  in kB      -1.58816    -1.52633   -62.73460    -0.01197    -1.58692     0.27760
  largest force 86.2 meV/Å
point 15
DAV:   9    -0.922480673173E+03   -0.36075E-06   -0.61925E-06  3576   0.164E-02
   1 F= -.92248067E+03 E0= -.92248067E+03  d E =-.233132E-50
  in kB      -1.39848    -1.46002   -62.20712     0.21732    -1.70904     0.07012
  largest force 25.5 meV/Å
point 16
DAV:   8    -0.922481152540E+03   -0.29051E-06   -0.68003E-06  3528   0.177E-02
   1 F= -.92248115E+03 E0= -.92248115E+03  d E =-.260634E-50
  in kB      -1.42740    -1.54288   -62.50760     0.16066    -1.87435     0.34113
  largest force 14.6 meV/Å
```

The last point's cell, positions and forces are:

```
  volume of cell :      889.34
      direct lattice vectors                 reciprocal lattice vectors
     8.391192081 -0.304879026 -0.111119539     0.120180401  0.025724499  0.005525306
    -2.036826777  9.272308010  1.133183468     0.004119492  0.106418296  0.019103234
    -0.085885942 -2.021537683 11.279891414     0.000770065 -0.010437420  0.086788646

 POSITION                                       TOTAL-FORCE (eV/Angst)
 -----------------------------------------------------------------------------------
     -0.15392      4.89806      6.29658        -0.006649      0.000269      0.000284
      6.42240      2.04783      6.00538         0.006649     -0.000269     -0.000284
      1.24724      3.97726     11.47083        -0.006298     -0.000397     -0.001235
      6.31540     -1.06776     10.01438        -0.000241      0.005671     -0.001935
      6.73197      3.66873     11.37986        -0.007024      0.007683      0.001491
      5.02124      2.96863      0.83112         0.006298      0.000397      0.001235
      6.74430      5.32548      8.32399         0.002812     -0.000480     -0.012865
      3.72027      2.13729      6.28451         0.010675     -0.003592     -0.006327
     -1.28112      7.24649      6.32184        -0.002377      0.002178     -0.000238
      7.54960     -0.30060      5.98012         0.002377     -0.002178      0.000238
      5.43509      5.94431     11.73578        -0.002427      0.003697     -0.001295
     -0.06704      6.96941     10.95001         0.000330      0.004074      0.009080
      4.80055      1.77304      3.87797        -0.000458      0.004070     -0.002485
      3.72598      0.55208      9.78651        -0.001021      0.001030      0.002602
      5.76793      6.20920      2.48845         0.003167     -0.000227     -0.010928
     -0.04692      8.01365      2.28757         0.000241     -0.005671      0.001935
      6.33552     -0.02352      1.35194        -0.000330     -0.004074     -0.009080
      4.98654     -0.12590      5.78430        -0.001519      0.002241      0.002249
      4.00575      3.75874     11.68853        -0.004125      0.000550      0.000354
      2.26273      3.18715      0.61343         0.004125     -0.000550     -0.000354
      5.54167      4.84315      6.00501        -0.011503     -0.000008     -0.003122
      2.12659      0.02774      4.43632         0.000310      0.000783     -0.002747
      2.54821      4.80861      6.01745        -0.010675      0.003592      0.006327
      0.72681      2.10274      6.29695         0.011503      0.000008      0.003122
      2.54250      6.39381      2.51545         0.001021     -0.001030     -0.002602
     -0.46349      3.27716      0.92210         0.007024     -0.007683     -0.001491
      2.83880      6.08436     11.76760        -0.003285      0.002522      0.000840
      3.42968      0.86153      0.53435         0.003285     -0.002522     -0.000840
      1.28194      7.07179      6.51766         0.001519     -0.002241     -0.002249
      4.21765      7.60145      5.15413         0.001021     -0.006440     -0.006781
      0.50055      0.73670      9.81351        -0.003167      0.000227      0.010928
     -0.47582      1.62042      3.97796        -0.002812      0.000480      0.012865
      1.46793      5.17286      8.42399         0.000458     -0.004070      0.002485
      4.14189      6.91815      7.86564        -0.000310     -0.000783      0.002747
      2.05083     -0.65556      7.14783        -0.001021      0.006440      0.006781
      0.83339      1.00158      0.56618         0.002427     -0.003697      0.001295
      2.69271      6.51304      0.89841         0.005773      0.002554      0.002465
      5.56638      6.36279      0.89277         0.004580     -0.002984     -0.001036
      4.19324      6.96432     12.16007         0.000091     -0.000555      0.011786
      2.07524     -0.01843      0.14189        -0.000091      0.000555     -0.011786
      7.77030      1.27346      5.49334        -0.002596      0.000073     -0.014330
      4.96597      1.50388      5.47861         0.001519     -0.005824      0.000671
     -1.50182      5.67243      6.80861         0.002596     -0.000073      0.014330
      1.30251      5.44201      6.82335        -0.001519      0.005824     -0.000671
      0.05390      8.16425      6.71992        -0.000743     -0.000235     -0.000006
      6.21458     -1.21836      5.58204         0.000743      0.000235      0.000006
      3.57577      0.43285     11.40355        -0.005773     -0.002554     -0.002465
      0.70210      0.58311     11.40919        -0.004580      0.002984      0.001036
      8.26133     -1.70026      8.33400         0.001181     -0.002844     -0.000102
     -1.99285      8.64615      3.96796        -0.001181      0.002844      0.000102
      4.12687      5.30018      4.09467        -0.001210     -0.005177      0.003992
      2.14161      1.64571      8.20729         0.001210      0.005177     -0.003992
     -0.16444      4.90544      9.96771         0.002064     -0.004560     -0.009169
      6.43292      2.04045      2.33424        -0.002064      0.004560      0.009169
      2.12719      2.34879      4.53320        -0.006611      0.004348     -0.009845
     -0.04137      5.64126      2.06507         0.007717      0.000468     -0.006415
      6.30985      1.30463     10.23688        -0.007717     -0.000468      0.006415
      4.14129      4.59710      7.76875         0.006611     -0.004348      0.009845
      2.31985      8.54831      3.82171        -0.001551     -0.003796     -0.000224
      3.94863     -1.60241      8.48024         0.001551      0.003796      0.000224
 -----------------------------------------------------------------------------------
    total drift:                                0.000000     -0.000000     -0.000000
```

The levels, in eV, are:

```
on the mesh  k = 0.0000 0.5000 0.5000  highest filled 2.0901  lowest empty 6.4915
on the mesh  k = 0.5000 0.0000 0.5000  highest filled 2.0572  lowest empty 6.1962
```

The gap is 6.1962 − 2.0901 = 4.1061 eV.

Step 4:

```
point 1
DAV:  10    -0.919951927271E+03   -0.51601E-07   -0.30366E-06  3264   0.155E-02
   1 F= -.91995193E+03 E0= -.91995193E+03  d E =-.389345E-39
  in kB     -26.64401   -22.06170  -163.84508     0.97050     0.49673     0.41404
  largest force 1584.5 meV/Å
point 2
DAV:  12    -0.920653914059E+03   -0.15531E-06   -0.41758E-06  3768   0.135E-02
   1 F= -.92065391E+03 E0= -.92065391E+03  d E =-.767577E-29
  in kB       5.12908     0.11152   -79.20012    -0.31267     0.25413    -0.98262
  largest force 1051.5 meV/Å
point 3
DAV:  12    -0.920755532763E+03    0.77577E-06   -0.16830E-06  3040   0.107E-02
   1 F= -.92075553E+03 E0= -.92075553E+03  d E =-.601824E-49
  in kB      -1.51656     0.53226   -89.25008     0.48406     1.46417     0.11204
  largest force 570.2 meV/Å
point 4
DAV:  11    -0.920853894470E+03   -0.10849E-05   -0.27282E-05  6072   0.281E-02
   1 F= -.92085389E+03 E0= -.92085389E+03  d E =-.479947E-27
  in kB      -2.40412    -2.37171   -94.74319     0.48344     1.48619    -0.04387
  largest force 258.0 meV/Å
point 5
DAV:  11    -0.920912814675E+03    0.25883E-05   -0.10447E-05  4600   0.190E-02
   1 F= -.92091281E+03 E0= -.92091281E+03  d E =-.114453E-20
  in kB      -1.31740    -2.72651   -88.55541     0.39832     0.07772    -0.22616
  largest force 209.9 meV/Å
point 6
DAV:  12    -0.920957688432E+03    0.11625E-05   -0.11397E-05  4752   0.177E-02
   1 F= -.92095769E+03 E0= -.92095769E+03  d E =-.247283E-46
  in kB      -0.69588    -1.96350   -83.58722     0.29806    -0.44680    -0.24763
  largest force 230.2 meV/Å
point 7
DAV:  12    -0.920902302783E+03    0.17774E-05   -0.85437E-06  4008   0.165E-02
   1 F= -.92090230E+03 E0= -.92090230E+03  d E =-.147931E-47
  in kB      -1.26978     0.64707   -76.61132    -0.07682    -2.65965     1.17282
  largest force 554.0 meV/Å
point 8
DAV:  12    -0.920975788839E+03    0.18936E-05   -0.57601E-06  3592   0.185E-02
   1 F= -.92097579E+03 E0= -.92097579E+03  d E =-.194254E-41
  in kB      -1.47040    -2.22361   -82.86132     0.35913    -0.70536     0.10002
  largest force 59.3 meV/Å
point 9
DAV:  10    -0.920978238070E+03    0.99713E-06   -0.98909E-06  4192   0.160E-02
   1 F= -.92097824E+03 E0= -.92097824E+03  d E =-.847169E-41
  in kB      -1.68559    -0.89389   -82.64117     0.08833    -0.90218     0.25826
  largest force 58.4 meV/Å
point 10
DAV:   9    -0.920979228512E+03   -0.16019E-05   -0.21630E-05  6032   0.172E-02
   1 F= -.92097923E+03 E0= -.92097923E+03  d E =-.907868E-37
  in kB      -1.65612    -1.10583   -82.67484     0.05445    -1.03125     0.29396
  largest force 64.9 meV/Å
point 11
DAV:   8    -0.920979630138E+03   -0.85712E-06   -0.32129E-06  3456   0.138E-02
   1 F= -.92097963E+03 E0= -.92097963E+03  d E =-.624797E-37
  in kB      -1.68362    -1.96435   -83.23164     0.18765    -1.06898     0.06081
  largest force 30.4 meV/Å
point 12
DAV:   8    -0.920980389949E+03   -0.10376E-05   -0.58609E-06  3664   0.154E-02
   1 F= -.92098039E+03 E0= -.92098039E+03  d E =-.518468E-37
  in kB      -1.43536    -1.45288   -82.47081     0.11258    -1.06370     0.08458
  largest force 14.6 meV/Å
```

The last point's cell, positions and forces are:

```
  volume of cell :      907.67
      direct lattice vectors                 reciprocal lattice vectors
     8.421454407 -0.228173989 -0.146648801     0.119506674  0.025050078  0.004802158
    -1.966014797  9.094731943  1.484363852     0.003190961  0.108217118  0.014866837
    -0.133664428 -1.598744628 11.666103577     0.001096250 -0.013454365  0.083887172

 POSITION                                       TOTAL-FORCE (eV/Angst)
 -----------------------------------------------------------------------------------
     -0.10922      4.99253      6.87457        -0.000056     -0.003252      0.002204
      6.43100      2.27529      6.12925         0.000056      0.003252     -0.002204
      1.30901      4.34809     12.28101         0.004294      0.000694     -0.005426
      6.29008     -0.56303     10.36190         0.000078      0.000901     -0.001495
      6.78829      4.04251     12.08949         0.002265     -0.000907     -0.002385
      5.01277      2.91972      0.72281        -0.004294     -0.000694      0.005426
     -1.53549      5.78505      9.07034         0.001261      0.001409      0.002715
      3.71114      2.29893      6.41979        -0.010041      0.009353      0.005023
     -1.20833      7.33229      6.92280        -0.002585     -0.000885     -0.001306
      7.53011     -0.06448      6.08102         0.002585      0.000885      0.001306
      5.49230      6.29034     12.48246         0.000216      0.001607     -0.001231
     -0.05847      7.16895     11.64458        -0.000789     -0.001079     -0.003094
      4.82355      2.42784      4.03152         0.004108     -0.004130     -0.006965
      3.59819      0.93621     10.06755        -0.003673      0.003989     -0.002650
      5.90459      6.11808      2.85254        -0.000406      0.000793      0.005275
      0.03170      7.83084      2.64192        -0.000078     -0.000901      0.001495
      6.38025      0.09887      1.35924         0.000789      0.001079      0.003094
      5.01388      0.15319      5.55207         0.003256     -0.009629      0.003777
      4.06763      4.10264     12.46667        -0.000827      0.000932     -0.002592
      2.25414      3.16517      0.53715         0.000827     -0.000932      0.002592
      5.64520      5.00896      6.60969         0.000354     -0.002217      0.002658
      2.15669      0.19204      4.66337        -0.000110      0.000316     -0.002916
      2.61063      4.96888      6.58403         0.010041     -0.009353     -0.005023
      0.67657      2.25886      6.39413        -0.000354      0.002217     -0.002658
      2.72359      6.33160      2.93627         0.003673     -0.003989      0.002650
     -0.46652      3.22531      0.91433        -0.002265      0.000907      0.002385
      2.90586      6.42519     12.54643        -0.001895      0.000721      0.000148
      3.41592      0.84262      0.45739         0.001895     -0.000721     -0.000148
      1.30789      7.11463      7.45175        -0.003256      0.009629     -0.003777
      4.36833      7.55210      5.56450         0.000474     -0.000466      0.001585
      0.41719      1.14973     10.15128         0.000406     -0.000793     -0.005275
      7.85726      1.48277      3.93348        -0.001261     -0.001409     -0.002715
      1.49822      4.83998      8.97229        -0.004108      0.004130      0.006965
      4.16509      7.07578      8.34045         0.000110     -0.000316      0.002916
      1.95344     -0.28428      7.43932        -0.000474      0.000466     -0.001585
      0.82947      0.97748      0.52135        -0.000216     -0.001607      0.001231
      2.81822      6.43821      1.30213         0.001964     -0.004373     -0.010852
      5.68005      6.28950      1.25690        -0.000835      0.002168     -0.004533
      4.26090      7.31824     12.89481         0.001652      0.000220     -0.004383
      2.06088     -0.05043      0.10901        -0.001652     -0.000220      0.004383
      7.75096      1.49273      5.56849        -0.000678      0.000777      0.000307
      4.97403      1.80877      5.54204         0.008315     -0.002083     -0.007243
     -1.42918      5.77508      7.43533         0.000678     -0.000777     -0.000307
      1.34775      5.45904      7.46178        -0.008315      0.002083      0.007243
      2.06791     -0.84847      5.90656         0.000143     -0.000914      0.001650
      4.25387      8.11629      7.09725        -0.000143      0.000914     -0.001650
      3.50355      0.82960     11.70169        -0.001964      0.004373      0.010852
      0.64173      0.97832     11.74692         0.000835     -0.002168      0.004533
      8.20342     -1.26738      8.56980        -0.000598      0.001208      0.001174
     -1.88165      8.53519      4.43401         0.000598     -0.001208     -0.001174
      4.32938      5.14029      4.58147        -0.000492      0.000656      0.002183
      1.99239      2.12752      8.42235         0.000492     -0.000656     -0.002183
     -0.04359      5.08653     10.62242         0.001552     -0.001325     -0.000432
      6.36536      2.18128      2.38140        -0.001552      0.001325      0.000432
      2.10724      2.45248      4.68252        -0.001488     -0.003780     -0.007563
      0.00725      5.47312      2.35908        -0.000045     -0.001127      0.004471
      6.31453      1.79469     10.64474         0.000045      0.001127     -0.004471
      4.21454      4.81534      8.32130         0.001488      0.003780      0.007563
      2.52037      8.35256      4.11491        -0.003682      0.004895      0.006623
      3.80141     -1.08474      8.88891         0.003682     -0.004895     -0.006623
 -----------------------------------------------------------------------------------
    total drift:                                0.000000      0.000000      0.000000
```

The levels, in eV, are:

```
on the mesh  k = 0.5000 0.5000 0.5000  highest filled 1.8858  lowest empty 6.0688
on the mesh  k = 0.5000 0.5000 0.0000  highest filled 1.8852  lowest empty 5.9675
```

The gap is 5.9675 − 1.8858 = 4.0817 eV.

Step 5:

```
point 1
DAV:  10    -0.918008303094E+03   -0.11659E-05   -0.69351E-06  3776   0.152E-02
   1 F= -.91800830E+03 E0= -.91800830E+03  d E =-.382347-137
  in kB     -25.24116   -21.01045  -178.32789     1.41971     1.09923     0.70724
  largest force 1562.8 meV/Å
point 2
DAV:  12    -0.918871309324E+03    0.11073E-05   -0.41508E-06  3616   0.158E-02
   1 F= -.91887131E+03 E0= -.91887131E+03  d E =-.230781-142
  in kB       0.75236    -0.85876   -98.63367    -0.14095     0.06875    -0.11971
  largest force 315.4 meV/Å
point 3
DAV:  14    -0.918978527862E+03   -0.31112E-07   -0.60303E-06  3616   0.160E-02
   1 F= -.91897853E+03 E0= -.91897853E+03  d E =-.502527-122
  in kB      -0.24514    -1.11178  -100.13946    -0.15682     1.54474     0.16188
  largest force 133.6 meV/Å
point 4
DAV:  12    -0.919094392124E+03   -0.89387E-06   -0.14200E-05  4816   0.260E-02
   1 F= -.91909439E+03 E0= -.91909439E+03  d E =-.216414-127
  in kB      -2.36851    -2.32384  -101.92683    -0.04977     2.07702     0.84184
  largest force 253.6 meV/Å
point 5
DAV:  12    -0.919246374577E+03    0.27184E-05   -0.17535E-05  5640   0.244E-02
   1 F= -.91924637E+03 E0= -.91924637E+03  d E =-.538558-142
  in kB      -4.99247    -3.85725  -103.14390     0.42146     1.99695     1.39440
  largest force 424.9 meV/Å
point 6
DAV:  13    -0.919451636208E+03   -0.72149E-06   -0.41557E-06  3296   0.204E-02
   1 F= -.91945164E+03 E0= -.91945164E+03  d E =-.123383-141
  in kB      -6.91894    -5.05266  -102.39839     1.03041     1.37656     2.23206
  largest force 438.6 meV/Å
point 7
DAV:  12    -0.919728228568E+03    0.12836E-05   -0.12856E-05  5120   0.219E-02
   1 F= -.91972823E+03 E0= -.91972823E+03  d E =-.881981E-19
  in kB      -7.51242    -5.91792   -97.86078     1.43361     1.07152     2.44245
  largest force 507.0 meV/Å
point 8
DAV:  12    -0.920119649809E+03   -0.11796E-05   -0.10106E-05  4232   0.186E-02
   1 F= -.92011965E+03 E0= -.92011965E+03  d E =-.396024E-28
  in kB      -6.44452    -4.63607   -89.93557     1.05412     0.80520     2.71571
  largest force 403.8 meV/Å
point 9
DAV:  12    -0.920565900726E+03   -0.20039E-05   -0.13391E-05  4720   0.229E-02
   1 F= -.92056590E+03 E0= -.92056590E+03  d E =-.471284E-34
  in kB      -4.20495    -3.83673   -82.84487     0.83947     1.95543     2.42175
  largest force 344.4 meV/Å
point 10
DAV:  13    -0.920922995942E+03    0.22915E-05   -0.37960E-06  3568   0.132E-02
   1 F= -.92092300E+03 E0= -.92092300E+03  d E =-.147226E-17
  in kB       1.39977     1.38649   -69.78073    -0.65327     2.68340     1.53108
  largest force 991.5 meV/Å
point 11
DAV:  13    -0.921280816556E+03    0.18245E-05   -0.69191E-06  3872   0.259E-02
   1 F= -.92128082E+03 E0= -.92128082E+03  d E =-.360802E-44
  in kB       0.92109     0.29980   -75.56635    -0.66619     1.77833     0.83680
  largest force 456.8 meV/Å
point 12
DAV:  13    -0.921606926189E+03    0.10535E-05   -0.27116E-06  3072   0.125E-02
   1 F= -.92160693E+03 E0= -.92160693E+03  d E =-.820995E-27
  in kB       2.93754     0.93849   -69.68925    -0.16531     1.78629     0.72428
  largest force 563.4 meV/Å
point 13
DAV:  14    -0.922046843736E+03    0.14797E-05   -0.30705E-06  3144   0.131E-02
   1 F= -.92204684E+03 E0= -.92204684E+03  d E =-.520642E-51
  in kB      -0.93042    -3.75600   -71.18048    -0.19805     0.72190     1.84030
  largest force 923.9 meV/Å
point 14
DAV:  13    -0.922440813731E+03   -0.82529E-06   -0.20009E-05  5352   0.144E-02
   1 F= -.92244081E+03 E0= -.92244081E+03  d E =-.414866E-39
  in kB      -1.55003    -3.95109   -78.63763    -1.30466    -4.18431     0.21143
  largest force 617.5 meV/Å
point 15
DAV:  13    -0.922726654450E+03    0.54246E-06   -0.19763E-05  5712   0.171E-02
   1 F= -.92272665E+03 E0= -.92272665E+03  d E =-.693867E-44
  in kB      -2.66430    -4.99552   -83.34646    -0.28641    -4.46987    -0.28472
  largest force 256.4 meV/Å
point 16
DAV:  12    -0.922902227842E+03    0.28469E-05   -0.55274E-06  3752   0.235E-02
   1 F= -.92290223E+03 E0= -.92290223E+03  d E =-.333412E-51
  in kB      -2.47279    -1.61506   -79.90847     0.34002    -4.81766    -0.33937
  largest force 368.2 meV/Å
point 17
DAV:  12    -0.922950638723E+03   -0.16192E-05   -0.54736E-06  3664   0.162E-02
   1 F= -.92295064E+03 E0= -.92295064E+03  d E =-.210593E-47
  in kB       0.70702     3.24364   -74.27603    -2.03166    -4.86907     0.68074
  largest force 313.3 meV/Å
point 18
DAV:  12    -0.922960138767E+03    0.48980E-06   -0.30184E-06  3088   0.155E-02
   1 F= -.92296014E+03 E0= -.92296014E+03  d E =-.534111E-41
  in kB      -2.43293   -11.39982   -80.77226     1.03965    -0.02689    -0.83937
  largest force 352.8 meV/Å
```

The last point's cell, positions and forces are:

```
  volume of cell :      882.62
      direct lattice vectors                 reciprocal lattice vectors
     8.313274182 -0.358685239 -0.025965310     0.121497619  0.028039156 -0.000547264
    -2.046430424  8.915833467  2.477824877     0.004867950  0.112665461  0.002201703
     0.108907814 -0.238453492 11.961336597    -0.000744666 -0.023278104  0.083145420

 POSITION                                       TOTAL-FORCE (eV/Angst)
 -----------------------------------------------------------------------------------
     -0.10090      5.26649      8.83645        -0.110581      0.031217     -0.035247
      6.47665      3.05221      5.57675         0.110581     -0.031217      0.035247
      1.24846      5.46399      2.35759        -0.028400      0.003931      0.048820
      6.46129      0.29838     10.56617        -0.068906      0.052543     -0.006525
      6.64114      4.98507      2.33392         0.087467      0.029456     -0.045332
      5.12729      2.85470     12.05560         0.028400     -0.003931     -0.048820
      6.74312      5.98527     10.78521         0.034362     -0.062947     -0.263980
      3.78644      3.14603      5.85357         0.159308     -0.087700     -0.020946
     -1.29108      7.57761      8.38160        -0.024810     -0.081543      0.098781
      7.66683      0.74109      6.03160         0.024810      0.081543     -0.098781
      5.42911      7.38690      2.17561        -0.096960      0.035224     -0.018031
      0.06678      8.03862     13.02470        -0.016024     -0.129666     -0.053966
      4.90454      2.02022      3.69433        -0.111411      0.083923     -0.038357
      3.90533      2.15644      9.81631        -0.015653     -0.135204     -0.019246
      5.67487      6.18536      4.51934        -0.017516      0.000703      0.195750
     -0.08554      8.02032      3.84702         0.068906     -0.052543      0.006525
      6.30898      0.28007      1.38849         0.016024      0.129666      0.053966
      5.09627      0.84991      6.11226        -0.152238      0.247966     -0.153396
      3.97706      5.22059      2.64736        -0.079334      0.094651     -0.035715
      2.39869      3.09811     11.76584         0.079334     -0.094651      0.035715
      5.51046      5.06994      8.61291        -0.011422     -0.005411      0.109308
      2.06909      0.55221      4.59909        -0.000025     -0.008416      0.058132
      2.58932      5.17266      8.55962        -0.159308      0.087700      0.020946
      0.86529      3.24875      5.80029         0.011422      0.005411     -0.109308
      2.47042      6.16226      4.59689         0.015653      0.135204      0.019246
     -0.26539      3.33362     12.07927        -0.087467     -0.029456      0.045332
      2.84950      7.57318      2.29715        -0.029962     -0.026820      0.007307
      3.52625      0.74552     12.11605         0.029962      0.026820     -0.007307
      1.27948      7.46878      8.30094         0.152238     -0.247966      0.153396
      4.21874      7.95486      6.99282         0.041750      0.126471      0.175823
      0.70088      2.13333      9.89386         0.017516     -0.000703     -0.195750
     -0.36736      2.33342      3.62799        -0.034362      0.062947      0.263980
      1.47121      6.29848     10.71887         0.111411     -0.083923      0.038357
      4.30666      7.76649      9.81410         0.000025      0.008416     -0.058132
      2.15701      0.36384      7.42037        -0.041750     -0.126471     -0.175823
      0.94664      0.93180     12.23759         0.096960     -0.035224      0.018031
      2.60265      6.09083      2.97532         0.101177     -0.056308     -0.009996
      5.44748      5.90817      2.94258        -0.009462      0.018561     -0.128744
      4.31295      8.27744     14.34568         0.074501     -0.097246      0.037397
      2.06280      0.04126      0.06751        -0.074501      0.097246     -0.037397
     -0.46741      2.53162      5.25102         0.094746     -0.011951     -0.143444
      5.04487      2.29164      5.29722        -0.171577     -0.304895      0.045483
      6.84316      5.78707      9.16218        -0.094746      0.011951      0.143444
      1.33089      6.02705      9.11597         0.171577      0.304895     -0.045483
      0.04250      8.56717      8.42083        -0.042069      0.158888      0.149347
      6.33325     -0.24848      5.99237         0.042069     -0.158888     -0.149347
      3.77310      2.22786     11.43788        -0.101177      0.056308      0.009996
      0.92827      2.41053     11.47061         0.009462     -0.018561      0.128744
      6.33757      8.32699     11.56722         0.057811     -0.006111     -0.017775
      0.03818     -0.00830      2.84597        -0.057811      0.006111      0.017775
      4.23489      5.50857      6.47434         0.004968      0.172048     -0.057725
      2.14086      2.81013      7.93885        -0.004968     -0.172048      0.057725
      0.02026      5.60072     12.48488        -0.045943      0.099075     -0.009802
      6.35549      2.71797      1.92832         0.045943     -0.099075      0.009802
      2.31832      2.80645      3.96325        -0.105369      0.112302      0.037030
     -0.12792      5.72206      4.30140         0.093226     -0.036758     -0.058164
      6.50367      2.59664     10.11179        -0.093226      0.036758      0.058164
      4.05743      5.51224     10.44994         0.105369     -0.112302     -0.037030
      2.42249      8.64234      5.42935         0.047510     -0.050594     -0.003124
      3.95326     -0.32364      8.98385        -0.047510      0.050594      0.003124
 -----------------------------------------------------------------------------------
    total drift:                                0.000000      0.000000     -0.000000
```

The levels, in eV, are:

```
on the mesh  k = 0.5000 0.0000 0.0000  highest filled 2.2248  lowest empty 6.4697
on the mesh  k = 0.5000 0.5000 0.5000  highest filled 2.1444  lowest empty 6.3854
```

The gap is 6.3854 − 2.2248 = 4.1606 eV.

The table follows the longest of each kind of bond that the unstrained crystal has, which are the contacts within 1.2 times an atom's nearest distance and under 1 Å longer than the sum of the covalent radii, or else under 1.1 times that sum, counting only a cation's distances to anions. Together, the steps are:

| strain (%) | stress (GPa) | energy (meV/atom) | volume (Å³/atom) | space group | gap on the mesh (eV) | longest Cd–O (Å) | longest Pb–O (Å) | longest Si–O (Å) | longest Sr–O (Å) |
| --- | --- | --- | --- | --- | --- | --- | --- | --- | --- |
| 0.00 | 0.003 | 0.00 | 13.835 | P-1 | 4.107 | 2.552 | 2.875 | 1.682 | 2.862 |
| 4.00 | 3.869 | 6.65 | 14.143 | P-1 | 4.152 | 2.593 | 2.913 | 1.681 | 2.920 |
| 8.21 | 5.891 | 23.44 | 14.511 | P-1 | 4.030 | 3.691 | 2.901 | 1.673 | 2.881 |
| 12.90 | 6.088 | 44.75 | 14.822 | P-1 | 4.106 | 4.704 | 2.931 | 1.668 | 4.109 |
| 17.83 | 8.088 | 69.76 | 15.128 | P-1 | 4.082 | 5.137 | 3.482 | 1.665 | 4.504 |
| 24.24 | 7.913 | 36.77 | 14.710 | P-1 | 4.161 | 7.136 | 5.177 | 1.679 | 6.867 |

At step 5 the atoms were still moving when the relaxation stopped, with a force of 353 meV/Å, so that row is no relaxed state. In the relaxed steps the other five stresses stay within 0.200 GPa of the unstrained cell's. The first step's rise in stress over its strain is 96.6 GPa, where the elastic tensor, calculated separately, gives 96.8 for a very small one. The work of a step is the mean of stress times volume at its two ends, times its logarithmic strain, summed over the components. Up to step 4 that comes to 72.9 meV per atom, against a rise in energy of 69.8.

The stress was at its highest in the last relaxed step, and the next step did not settle, so that stress, 8.09 GPa at a strain of 17.8%, is only a lower bound on this path's strength. By the last relaxed step a new bond has formed, Sr–O, from 4.39 Å at rest to 2.81, so the structure is rearranging and not only stretching. A contact that was no bond at rest counts as a new one once it comes from beyond 1.25 to within 1.15 times its atom's nearest distance at rest, or from beyond 1.5 to within 1.2, if it is then under 1 Å longer than the sum of the covalent radii.

### The shear on (0 0 −1) along [1 0 0]

In Cartesian axes the plane's normal is (0.00, 0.00, -1.00), and the side that it faces slides along (1.00, 0.00, 0.00). Each step adds a strain of 5.3% to the last cell.

Step 1:

```
point 1
DAV:  10    -0.924865877937E+03    0.17547E-05   -0.32382E-06  3216   0.161E-02
   1 F= -.92486588E+03 E0= -.92486588E+03  d E =-.611181-126
  in kB      -0.91042    -1.32399    -2.97391    -0.02042     0.49002    17.78470
  largest force 113.7 meV/Å
point 2
DAV:  12    -0.924889796653E+03   -0.33102E-06   -0.35551E-06  3192   0.113E-02
   1 F= -.92488980E+03 E0= -.92488980E+03  d E =-.620385E-75
  in kB      -1.66233    -2.01757    -2.66251     0.51226     0.31951    19.98229
  largest force 51.8 meV/Å
point 3
DAV:   9    -0.924893226703E+03   -0.15119E-05   -0.11017E-05  4168   0.162E-02
   1 F= -.92489323E+03 E0= -.92489323E+03  d E =-.102645E-50
  in kB      -1.46610    -1.41572    -1.49242     0.11670     0.07672    19.41570
  largest force 11.3 meV/Å
point 4
DAV:   6    -0.924893292925E+03    0.76224E-06   -0.83170E-06  3856   0.187E-02
   1 F= -.92489329E+03 E0= -.92489329E+03  d E =-.320796E-44
  in kB      -1.59423    -1.60380    -1.77746     0.10625     0.10817    19.46874
  largest force 5.9 meV/Å
```

The last point's cell, positions and forces are:

```
  volume of cell :      832.05
      direct lattice vectors                 reciprocal lattice vectors
     8.442108436 -0.072655291  0.001786180     0.118641820  0.022183262  0.013783331
    -1.781976165  9.522128257  0.013424383     0.000897480  0.105137423  0.034806564
    -0.563312621 -3.425654338 10.362126876    -0.000021614 -0.000140032  0.096457816

 POSITION                                       TOTAL-FORCE (eV/Angst)
 -----------------------------------------------------------------------------------
      0.11974      4.42962      4.39554         0.001879      0.000400     -0.000797
      5.97708      1.59420      5.98179        -0.001879     -0.000400      0.000797
      1.31280      2.83388      9.06672        -0.000179      0.001827      0.000711
      5.90216     -2.19848      9.30100         0.000096      0.000031      0.000277
      6.76058      2.86929      9.16515         0.000013      0.000086      0.000173
      4.78402      3.18994      1.31062         0.000179     -0.001827     -0.000711
     -1.58989      4.95602      6.42918        -0.000735      0.000770      0.000111
      3.28165      1.53698      6.09882        -0.000570      0.000683     -0.000940
     -1.22297      6.69226      4.46036         0.001205      0.001669     -0.000834
      7.31979     -0.66844      5.91698        -0.001205     -0.001669      0.000834
      5.31290      5.05248      9.74235        -0.000842     -0.001608      0.002956
     -0.15849      5.95452      8.96828        -0.000263     -0.001077     -0.001702
      4.50103      1.24490      3.79797        -0.000745      0.000273     -0.001065
      3.21968     -0.58860      9.30842        -0.000386      0.000276      0.000103
      6.13994      6.46071      1.14333        -0.000522     -0.002413     -0.001617
      0.19466      8.22230      1.07634        -0.000096     -0.000031     -0.000277
      6.25531      0.06930      1.40906         0.000263      0.001077      0.001702
      4.73804     -0.69351      5.65973        -0.000553     -0.000315     -0.003173
      4.00913      2.81512      9.35364        -0.000885      0.002369     -0.002413
      2.08769      3.20870      1.02369         0.000885     -0.002369      0.002413
      5.89869      4.25760      4.06656         0.000843     -0.000454     -0.000314
      1.80594     -0.53813      4.09817         0.000872     -0.000075     -0.001495
      2.81517      4.48684      4.27851         0.000570     -0.000683      0.000940
      0.19813      1.76622      6.31078        -0.000843      0.000454      0.000314
      2.87714      6.61242      1.06892         0.000386     -0.000276     -0.000103
     -0.66376      3.15453      1.21219        -0.000013     -0.000086     -0.000173
      2.72575      5.08985      9.62350         0.000955      0.001934      0.002373
      3.37107      0.93397      0.75383        -0.000955     -0.001934     -0.002373
      1.35878      6.71733      4.71761         0.000553      0.000315      0.003173
      4.41423      7.61988      3.77956         0.000591     -0.001386      0.000210
     -0.04312     -0.43690      9.23401         0.000522      0.002413      0.001617
      7.68671      1.06780      3.94815         0.000735     -0.000770     -0.000111
      1.59579      4.77892      6.57937         0.000745     -0.000273      0.001065
      4.29087      6.56195      6.27917        -0.000872      0.000075      0.001495
      1.68259     -1.59606      6.59778        -0.000591      0.001386     -0.000210
      0.78392      0.97134      0.63499         0.000842      0.001608     -0.002956
      2.56345      3.45885      9.86759        -0.000195     -0.000667     -0.000227
      5.45638      3.41077      9.94322        -0.000287      0.000231      0.000763
      4.00884      5.99137     10.19349         0.000278     -0.000172      0.000168
      2.08798      0.03245      0.18384        -0.000278      0.000172     -0.000168
      7.43827      0.95721      5.54353         0.001033     -0.000319      0.000038
      4.58693      0.92839      5.38376        -0.000106     -0.000549     -0.000600
     -1.34145      5.06660      4.83381        -0.001033      0.000319     -0.000038
      1.50988      5.09542      4.99357         0.000106      0.000549      0.000600
      0.02360      7.66902      5.02737        -0.000067     -0.000141     -0.000510
      6.07322     -1.64520      5.34997         0.000067      0.000141      0.000510
      3.53337      2.56496      0.50975         0.000195      0.000667      0.000227
      0.64044      2.61305      0.43412         0.000287     -0.000231     -0.000763
     -0.37735     -2.51334      7.81097        -0.000725      0.003788      0.001631
      6.47417      8.53716      2.56637         0.000725     -0.003788     -0.001631
      4.34544      5.35892      2.52555         0.000067     -0.005881      0.000075
      1.75138      0.66490      7.85179        -0.000067      0.005881     -0.000075
     -0.18254      3.75821      7.64085        -0.000320      0.000194     -0.000647
      6.27936      2.26561      2.73649         0.000320     -0.000194      0.000647
      1.78301      1.83973      4.23286         0.000301     -0.000178     -0.003208
      0.34552      5.97600      0.71322        -0.001164     -0.000356      0.001216
      5.75130      0.04782      9.66411         0.001164      0.000356     -0.001216
      4.31381      4.18409      6.14447        -0.000301      0.000178      0.003208
      4.31064     -0.85957      2.56750        -0.000052      0.000651     -0.000376
      1.78618      6.88338      7.80984         0.000052     -0.000651      0.000376
 -----------------------------------------------------------------------------------
    total drift:                                0.000000      0.000000      0.000000
```

The levels, in eV, are:

```
on the mesh  k = 0.5000 0.5000 0.0000  highest filled 2.9705  lowest empty 7.3771
on the mesh  k = 0.5000 0.0000 0.5000  highest filled 2.9261  lowest empty 7.0768
```

The gap is 7.0768 − 2.9705 = 4.1063 eV.

Step 2:

```
point 1
DAV:  10    -0.924108135477E+03    0.18566E-05   -0.36845E-06  3216   0.171E-02
   1 F= -.92410814E+03 E0= -.92410814E+03  d E =-.462208E-67
  in kB      -1.25335    -1.84685    -1.95403     0.08004     0.15131    33.91278
  largest force 68.8 meV/Å
point 2
DAV:  12    -0.924118015166E+03   -0.11344E-05   -0.38668E-06  3432   0.152E-02
   1 F= -.92411802E+03 E0= -.92411802E+03  d E =-.208690E-30
  in kB      -1.57566    -1.86504    -1.91046     0.49549     0.27584    36.07193
  largest force 54.0 meV/Å
point 3
DAV:  11    -0.924119400673E+03    0.45278E-07   -0.43047E-06  3264   0.935E-03
   1 F= -.92411940E+03 E0= -.92411940E+03  d E =-.158064E-25
  in kB      -1.68593    -1.58334    -1.53717    -0.00191    -0.03519    35.46427
  largest force 14.5 meV/Å
point 4
DAV:   8    -0.924119615180E+03    0.19944E-05   -0.27955E-05  5880   0.357E-02
   1 F= -.92411962E+03 E0= -.92411962E+03  d E =-.726780E-26
  in kB      -1.66052    -1.63700    -1.90419     0.09578     0.14275    35.40964
  largest force 9.4 meV/Å
point 5
DAV:  11    -0.924102695212E+03    0.25101E-05   -0.26431E-05  5536   0.216E-02
   1 F= -.92410270E+03 E0= -.92410270E+03  d E =-.626301E-33
  in kB      -1.03670    -1.50344    -2.65031     0.42439     0.65964    35.47584
  largest force 60.1 meV/Å
point 6
DAV:  12    -0.924119177587E+03    0.22825E-06   -0.42888E-06  3344   0.176E-02
   1 F= -.92411918E+03 E0= -.92411918E+03  d E =-.191161E-25
  in kB      -1.50124    -1.51902    -1.73531     0.12949     0.15696    35.57678
  largest force 7.9 meV/Å
```

The last point's cell, positions and forces are:

```
  volume of cell :      834.80
      direct lattice vectors                 reciprocal lattice vectors
     8.425970515 -0.155025823  0.001854142     0.119106442  0.023380696  0.020086763
    -1.871763585  9.547255452 -0.014057768     0.001927305  0.105171526  0.034996078
    -1.080507193 -3.447364659 10.419655347    -0.000018594  0.000137733  0.096016105

 POSITION                                       TOTAL-FORCE (eV/Angst)
 -----------------------------------------------------------------------------------
     -0.24994      4.42281      4.41522         0.000925     -0.001931      0.000534
      5.72364      1.52206      5.99223        -0.000925      0.001931     -0.000534
      0.68086      2.80763      9.11209         0.000833      0.002197     -0.002263
      5.45538     -2.29476      9.35510        -0.000455      0.001293      0.000281
      6.11242      2.79346      9.20037        -0.003403      0.001861      0.000116
      4.79284      3.13724      1.29536        -0.000833     -0.002197      0.002263
     -1.96597      5.01838      6.44090        -0.001069      0.000114      0.000559
      3.02080      1.46292      6.11161        -0.001247      0.003026     -0.002039
     -1.56399      6.70829      4.45051         0.000824     -0.000349     -0.000344
      7.03769     -0.76343      5.95694        -0.000824      0.000349      0.000344
      4.68970      4.94865      9.87288        -0.000136     -0.004535      0.000943
     -0.70512      5.90799      8.98908        -0.000822     -0.000631     -0.001471
      4.25873      1.24693      3.79613        -0.001350     -0.001926     -0.000704
      2.72613     -0.71578      9.36363        -0.000120      0.002494     -0.003560
      5.97326      6.31157      1.13044         0.000368     -0.001963     -0.004385
      0.01832      8.23963      1.05235         0.000455     -0.001293     -0.000281
      6.17882      0.03687      1.41837         0.000822      0.000631      0.001471
      4.47790     -0.74703      5.59332         0.000759     -0.001401      0.002303
      3.34666      2.74608      9.37957         0.002130      0.002707     -0.006109
      2.12704      3.19879      1.02788        -0.002130     -0.002707      0.006109
      5.54064      4.18121      4.08386        -0.000204     -0.000252      0.000467
      1.59381     -0.57733      4.12252        -0.000274      0.000796     -0.000468
      2.45290      4.48194      4.29584         0.001247     -0.003026      0.002039
     -0.06694      1.76365      6.32359         0.000204      0.000252     -0.000467
      2.74757      6.66064      1.04382         0.000120     -0.002494      0.003560
     -0.63872      3.15141      1.20708         0.003403     -0.001861     -0.000116
      2.12389      5.06611      9.62822        -0.000307      0.002657      0.002123
      3.34981      0.87876      0.77923         0.000307     -0.002657     -0.002123
      0.99580      6.69190      4.81413        -0.000759      0.001401     -0.002303
      4.12064      7.52545      3.76774        -0.000319     -0.000584      0.000382
     -0.49956     -0.36671      9.27701        -0.000368      0.001963      0.004385
      7.43967      0.92649      3.96655         0.001069     -0.000114     -0.000559
      1.21497      4.69793      6.61132         0.001350      0.001926      0.000704
      3.87989      6.52219      6.28493         0.000274     -0.000796      0.000468
      1.35306     -1.58059      6.63971         0.000319      0.000584     -0.000382
      0.78400      0.99622      0.53457         0.000136      0.004535     -0.000943
      1.92860      3.44948      9.89913        -0.002194      0.001268     -0.000256
      4.80382      3.29905      9.99982        -0.000376      0.001027     -0.000614
      3.40674      5.94034     10.24229        -0.001875     -0.000270     -0.000673
      2.06696      0.00452      0.16516         0.001875      0.000270      0.000673
      7.17094      0.85172      5.56255         0.000731     -0.001144      0.000757
      4.33121      0.88353      5.37252         0.000835     -0.000788     -0.000096
     -1.69724      5.09315      4.84490        -0.000731      0.001144     -0.000757
      1.14249      5.06134      5.03493        -0.000835      0.000788      0.000096
     -0.32720      7.67574      5.05352         0.000664      0.000452      0.000529
      5.80090     -1.73087      5.35393        -0.000664     -0.000452     -0.000529
      3.54510      2.49538      0.50832         0.002194     -0.001268      0.000256
      0.66988      2.64581      0.40764         0.000376     -0.001027      0.000614
     -0.74547     -2.46726      7.86764        -0.000345      0.002063      0.000547
      6.21917      8.41212      2.53982         0.000345     -0.002063     -0.000547
      4.04583      5.24901      2.49940        -0.000711     -0.003420      0.001212
      1.42787      0.69586      7.90805         0.000711      0.003420     -0.001212
     -0.69392      3.72225      7.64538         0.002657      0.000343     -0.001329
      6.16762      2.22261      2.76208        -0.002657     -0.000343      0.001329
      1.54701      1.78967      4.24968        -0.000116      0.000414     -0.003158
      0.21157      5.99536      0.67784        -0.004050     -0.004007     -0.005408
      5.26213     -0.05050      9.72962         0.004050      0.004007      0.005408
      3.92669      4.15520      6.15777         0.000116     -0.000414      0.003158
      4.18332     -0.88212      2.57832         0.002933      0.003332      0.002010
      1.29038      6.82699      7.82914        -0.002933     -0.003332     -0.002010
 -----------------------------------------------------------------------------------
    total drift:                               -0.000000     -0.000000      0.000000
```

The levels, in eV, are:

```
on the mesh  k = 0.5000 0.5000 0.0000  highest filled 2.9742  lowest empty 7.2805
on the mesh  k = 0.5000 0.0000 0.5000  highest filled 2.9204  lowest empty 7.0390
```

The gap is 7.0390 − 2.9742 = 4.0648 eV.

Step 3:

```
point 1
DAV:  10    -0.922945245581E+03    0.18237E-05   -0.47665E-06  3328   0.178E-02
   1 F= -.92294525E+03 E0= -.92294525E+03  d E =-.108246E-29
  in kB      -0.78499    -2.08962    -1.50467     0.32187     0.01168    44.64858
  largest force 100.8 meV/Å
point 2
DAV:  12    -0.922961378287E+03    0.19707E-06   -0.13567E-05  4840   0.168E-02
   1 F= -.92296138E+03 E0= -.92296138E+03  d E =-.102048E-47
  in kB      -2.06671    -2.45532    -2.24041     0.34707     0.49862    47.53130
  largest force 117.5 meV/Å
point 3
DAV:  10    -0.922966541692E+03   -0.17350E-05   -0.16663E-05  5576   0.135E-02
   1 F= -.92296654E+03 E0= -.92296654E+03  d E =-.401652E-47
  in kB      -1.48771    -1.30621    -1.49966     0.06376     0.05778    46.29443
  largest force 29.0 meV/Å
point 4
DAV:  10    -0.922966764815E+03    0.50584E-06   -0.11406E-05  4456   0.154E-02
   1 F= -.92296676E+03 E0= -.92296676E+03  d E =-.158886E-47
  in kB      -1.62907    -1.59285    -1.68706     0.05212     0.07403    46.52602
  largest force 15.8 meV/Å
point 5
DAV:   8    -0.922966816667E+03   -0.13473E-05   -0.13845E-05  4912   0.281E-02
   1 F= -.92296682E+03 E0= -.92296682E+03  d E =-.813821E-44
  in kB      -1.62251    -1.66594    -1.81118     0.09092     0.10526    46.47016
  largest force 4.0 meV/Å
```

The last point's cell, positions and forces are:

```
  volume of cell :      840.01
      direct lattice vectors                 reciprocal lattice vectors
     8.409965207 -0.218549662  0.003122094     0.119532779  0.024475702  0.026470737
    -1.938721982  9.574897425 -0.098656324     0.002724710  0.105360099  0.035777588
    -1.607171148 -3.531793204 10.523044746    -0.000009919  0.000980517  0.095357101

 POSITION                                       TOTAL-FORCE (eV/Angst)
 -----------------------------------------------------------------------------------
     -0.61380      4.38234      4.41357        -0.000338     -0.001404      0.000971
      5.47787      1.44221      6.01394         0.000338      0.001404     -0.000971
      0.06868      2.74501      9.14375         0.000276      0.000111     -0.000567
      4.98283     -2.44286      9.47038         0.000146     -0.001424      0.001606
      5.47417      2.68656      9.22389        -0.001008      0.001136      0.001614
      4.79539      3.07954      1.28376        -0.000276     -0.000111      0.000567
     -2.32285      5.04846      6.43176        -0.001212     -0.000773     -0.000040
      2.76484      1.38494      6.13855         0.002061     -0.000286     -0.001446
     -1.89136      6.69323      4.41808        -0.000292     -0.000571      0.000256
      6.75543     -0.86867      6.00943         0.000292      0.000571     -0.000256
      4.06219      4.79359     10.04292        -0.002072     -0.001185      0.001457
     -1.23999      5.79886      8.98159         0.000329      0.000803      0.000899
      4.01465      1.21313      3.81452         0.000959     -0.001658     -0.000258
      2.19118     -0.87073      9.45892        -0.000372      0.001647     -0.000614
      5.83896      6.15641      1.05722         0.000220     -0.000555     -0.003973
     -0.11876      8.26742      0.95713        -0.000146      0.001424     -0.001606
      6.10406      0.02569      1.44592        -0.000329     -0.000803     -0.000899
      4.21769     -0.81276      5.56575        -0.001038      0.001527      0.001389
      2.70519      2.63905      9.38595         0.001313      0.001276     -0.001868
      2.15888      3.18551      1.04156        -0.001313     -0.001276      0.001868
      5.17680      4.10481      4.09079        -0.000456      0.000068      0.000961
      1.37019     -0.65511      4.15787         0.000801      0.000199     -0.000487
      2.09923      4.43961      4.28896        -0.002061      0.000286      0.001446
     -0.31273      1.71975      6.33672         0.000456     -0.000068     -0.000961
      2.67289      6.69528      0.96859         0.000372     -0.001647      0.000614
     -0.61009      3.13799      1.20362         0.001008     -0.001136     -0.001614
      1.53218      4.99503      9.64307         0.000183      0.000202      0.000111
      3.33190      0.82953      0.78444        -0.000183     -0.000202     -0.000111
      0.64638      6.63732      4.86176         0.001038     -0.001527     -0.001389
      3.82479      7.41589      3.73007        -0.000556      0.000134      0.000032
     -0.97489     -0.33186      9.37029        -0.000220      0.000555      0.003973
      7.18693      0.77610      3.99575         0.001212      0.000773      0.000040
      0.84942      4.61142      6.61299        -0.000959      0.001658      0.000258
      3.49388      6.47966      6.26964        -0.000801     -0.000199      0.000487
      1.03928     -1.59134      6.69744         0.000556     -0.000134     -0.000032
      0.80188      1.03097      0.38459         0.002072      0.001185     -0.001457
      1.31556      3.38955      9.92735        -0.000384     -0.000726      0.001353
      4.16447      3.14114     10.05314         0.000769      0.002280     -0.000160
      2.81062      5.84547     10.30117         0.002222     -0.000079     -0.000801
      2.05346     -0.02091      0.12634        -0.002222      0.000079      0.000801
      6.91038      0.73393      5.59231        -0.000333     -0.000753      0.000098
      4.07852      0.82337      5.38547        -0.000227      0.000287     -0.000284
     -2.04631      5.09062      4.83520         0.000333      0.000753     -0.000098
      0.78555      5.00119      5.04204         0.000227     -0.000287      0.000284
     -0.65789      7.65359      5.04039        -0.000674      0.000286     -0.000064
      5.52196     -1.82904      5.38712         0.000674     -0.000286      0.000064
      3.54851      2.43500      0.50016         0.000384      0.000726     -0.001353
      0.69961      2.68342      0.37437        -0.000769     -0.002280      0.000160
     -1.09556     -2.43534      7.94820        -0.000247     -0.001068     -0.002058
      5.95963      8.25989      2.47931         0.000247      0.001068      0.002058
      3.74108      5.12716      2.45165         0.001406     -0.000436     -0.002329
      1.12299      0.69739      7.97586        -0.001406      0.000436      0.002329
     -1.17340      3.66619      7.62287         0.000132      0.001613     -0.000565
      6.03747      2.15836      2.80464        -0.000132     -0.001613      0.000565
      1.30913      1.70548      4.27350        -0.000255     -0.000973      0.002732
      0.10547      6.02272      0.55870         0.000301      0.000645      0.002131
      4.75860     -0.19817      9.86881        -0.000301     -0.000645     -0.002131
      3.55494      4.11907      6.15401         0.000255      0.000973     -0.002732
      4.05033     -0.91106      2.59059        -0.000055      0.000202     -0.000404
      0.81374      6.73561      7.83692         0.000055     -0.000202      0.000404
 -----------------------------------------------------------------------------------
    total drift:                                0.000000      0.000000     -0.000000
```

The levels, in eV, are:

```
on the mesh  k = 0.5000 0.5000 0.0000  highest filled 2.9537  lowest empty 7.1430
on the mesh  k = 0.5000 0.5000 0.5000  highest filled 2.9043  lowest empty 6.9551
```

The gap is 6.9551 − 2.9537 = 4.0014 eV.

Step 4:

```
point 1
DAV:  10    -0.921033380745E+03    0.24552E-05   -0.42859E-06  3224   0.183E-02
   1 F= -.92103338E+03 E0= -.92103338E+03  d E =-.350871E-33
  in kB       5.54463     1.88964     3.14716    11.42656    -0.64468    91.93147
  largest force 1115.6 meV/Å
point 2
DAV:  12    -0.921570943039E+03    0.20201E-05   -0.48737E-06  3416   0.155E-02
   1 F= -.92157094E+03 E0= -.92157094E+03  d E =-.177514E-19
  in kB       0.46766    -2.01791     1.24377     1.04720    -0.41261    54.74922
  largest force 174.3 meV/Å
point 3
DAV:  11    -0.921610645176E+03   -0.15790E-05   -0.23857E-05  5576   0.234E-02
   1 F= -.92161065E+03 E0= -.92161065E+03  d E =-.198650E-22
  in kB      -0.47906    -2.36491    -1.16197     0.56677     0.10759    48.69918
  largest force 175.4 meV/Å
point 4
DAV:  12    -0.921644849234E+03    0.13403E-05   -0.54443E-06  3504   0.158E-02
   1 F= -.92164485E+03 E0= -.92164485E+03  d E =-.170640E-20
  in kB      -0.79803    -1.84173    -2.69368    -0.64183     0.44278    42.50967
  largest force 134.5 meV/Å
point 5
DAV:  13    -0.921686232158E+03   -0.46732E-06   -0.60915E-06  3496   0.113E-02
   1 F= -.92168623E+03 E0= -.92168623E+03  d E =-.992862-139
  in kB      -2.23930    -3.50584    -5.31851    -0.50055     1.49369    36.48594
  largest force 246.1 meV/Å
point 6
DAV:  13    -0.921686417347E+03   -0.49826E-06   -0.53872E-06  3448   0.147E-02
   1 F= -.92168642E+03 E0= -.92168642E+03  d E =-.175114-116
  in kB      -6.17816    -5.90650    -6.50764    -0.59082     0.15558    31.91147
  largest force 312.1 meV/Å
point 7
DAV:  11    -0.921707967197E+03   -0.18243E-05   -0.16472E-05  5064   0.238E-02
   1 F= -.92170797E+03 E0= -.92170797E+03  d E =-.370105-123
  in kB      -2.53497    -1.23698    -2.31078     0.06602     1.04477    37.56745
  largest force 142.2 meV/Å
point 8
DAV:  10    -0.921725072434E+03   -0.31527E-06   -0.55555E-06  3656   0.160E-02
   1 F= -.92172507E+03 E0= -.92172507E+03  d E =-.807166-117
  in kB      -1.65410    -2.67036    -1.78651     0.52749     0.91847    36.22001
  largest force 72.3 meV/Å
point 9
DAV:  12    -0.921727135202E+03    0.20094E-06   -0.18407E-06  3048   0.112E-02
   1 F= -.92172714E+03 E0= -.92172714E+03  d E =-.970050-114
  in kB      -1.62108    -1.84965    -2.30994    -0.19276     1.05423    33.25645
  largest force 115.5 meV/Å
point 10
DAV:  11    -0.921730543065E+03    0.19481E-05   -0.68810E-06  3568   0.163E-02
   1 F= -.92173054E+03 E0= -.92173054E+03  d E =-.997630-119
  in kB      -1.49860    -1.95839    -1.88368    -0.28522     0.58051    35.39737
  largest force 27.7 meV/Å
point 11
DAV:  10    -0.921734478332E+03    0.20535E-05   -0.78501E-06  3592   0.178E-02
   1 F= -.92173448E+03 E0= -.92173448E+03  d E =-.181611-119
  in kB      -1.34477    -1.28290    -1.51744    -0.43059     0.23694    34.11583
  largest force 51.0 meV/Å
point 12
DAV:  11    -0.921735316422E+03    0.17930E-05   -0.72871E-06  3528   0.148E-02
   1 F= -.92173532E+03 E0= -.92173532E+03  d E =-.227787-130
  in kB      -2.41965    -1.75434    -2.40535    -0.28192     0.46654    32.54771
  largest force 50.2 meV/Å
point 13
DAV:  11    -0.921738149156E+03    0.15309E-05   -0.70959E-06  3416   0.134E-02
   1 F= -.92173815E+03 E0= -.92173815E+03  d E =-.566377-129
  in kB      -1.58802    -1.57271    -1.80036    -0.31169     0.48151    32.82713
  largest force 42.1 meV/Å
point 14
DAV:   9    -0.921738503505E+03    0.25890E-05   -0.14848E-05  4624   0.213E-02
   1 F= -.92173850E+03 E0= -.92173850E+03  d E =-.977767-131
  in kB      -1.60442    -1.73970    -1.72135    -0.32697     0.33237    32.96647
  largest force 27.5 meV/Å
point 15
DAV:  10    -0.921738501723E+03    0.82584E-06   -0.26745E-06  3200   0.156E-02
   1 F= -.92173850E+03 E0= -.92173850E+03  d E =-.934184E-23
  in kB      -1.64807    -1.78248    -1.77558    -0.33316     0.33860    32.96136
  largest force 28.1 meV/Å
point 16
DAV:  11    -0.921740125017E+03    0.41367E-06   -0.76418E-06  3632   0.119E-02
   1 F= -.92174013E+03 E0= -.92174013E+03  d E =-.918152E-25
  in kB      -1.50420    -1.68516    -1.64295     0.09276     0.11587    33.06864
  largest force 9.2 meV/Å
```

The last point's cell, positions and forces are:

```
  volume of cell :      853.60
      direct lattice vectors                 reciprocal lattice vectors
     8.479756952 -0.019624680  0.007179035     0.117952437  0.022520121  0.032587943
    -1.726452199  9.423274569 -0.263104654     0.000216743  0.107193331  0.037011851
    -2.270321069 -3.720483015 10.788518538    -0.000073204  0.002599188  0.093572073

 POSITION                                       TOTAL-FORCE (eV/Angst)
 -----------------------------------------------------------------------------------
     -0.69493      4.14254      4.58671        -0.000783      0.000349     -0.002365
      5.17792      1.54063      5.94588         0.000783     -0.000349      0.002365
     -0.17022      2.50467      9.29297         0.001647     -0.001246      0.002064
      4.22892     -2.45749      9.94072        -0.001021      0.001716      0.003336
      5.19413      2.78310      9.21429         0.002433      0.003067     -0.000406
      4.65320      3.17849      1.23962        -0.001647      0.001246     -0.002064
     -2.58463      4.83834      6.40287         0.000513     -0.000971     -0.000236
      2.48273      1.48959      6.02129         0.000378      0.000235     -0.001464
     -1.94181      6.45403      4.41986        -0.000287     -0.000486     -0.002101
      6.42480     -0.77087      6.11274         0.000287      0.000486      0.002101
      3.62295      4.64350     10.47352        -0.000681      0.000361      0.001863
     -1.51036      5.54234      8.90764         0.000744      0.000328      0.002823
      3.75384      1.20834      3.72900        -0.005966      0.003497     -0.000260
      1.24161     -0.91349      9.64576         0.000696      0.000767      0.001221
      6.40170      6.04547      0.78734        -0.000960     -0.000554     -0.000732
      0.25407      8.14065      0.59187         0.001021     -0.001716     -0.003336
      5.99334      0.14083      1.62495        -0.000744     -0.000328     -0.002823
      3.89524     -0.73288      5.59468        -0.000026     -0.002545      0.001708
      2.47041      2.53886      9.44065         0.001214      0.000195      0.000300
      2.01257      3.14431      1.09194        -0.001214     -0.000195     -0.000300
      5.22756      4.08967      3.94452         0.006366      0.001337      0.006521
      1.11410     -0.80050      4.14450        -0.001910      0.003004      0.004346
      2.00025      4.19358      4.51130        -0.000378     -0.000235      0.001464
     -0.74457      1.59350      6.58807        -0.006366     -0.001337     -0.006521
      3.24138      6.59665      0.88683        -0.000696     -0.000767     -0.001221
     -0.71115      2.90007      1.31831        -0.002433     -0.003067      0.000406
      1.13182      4.77674      9.84763         0.001256      0.000114     -0.002216
      3.35116      0.90643      0.68497        -0.001256     -0.000114      0.002216
      0.58774      6.41605      4.93791         0.000026      0.002545     -0.001708
      3.74457      7.20743      3.76712        -0.002790      0.001680      0.001079
     -1.91872     -0.36231      9.74525         0.000960      0.000554      0.000732
      7.06762      0.84483      4.12972        -0.000513      0.000971      0.000236
      0.72914      4.47483      6.80359         0.005966     -0.003497      0.000260
      3.36888      6.48366      6.38809         0.001910     -0.003004     -0.004346
      0.73841     -1.52426      6.76547         0.002790     -0.001680     -0.001079
      0.86003      1.03967      0.05907         0.000681     -0.000361     -0.001863
      1.05635      3.15287     10.10521         0.000829      0.000608      0.001554
      3.90678      3.05329     10.15223         0.000422     -0.000689      0.000359
      4.60149      9.38558     -0.20503        -0.002110      0.000533      0.002230
     -0.11851     -3.70242     10.73762         0.002110     -0.000533     -0.002230
      6.65315      0.82516      5.69628         0.002115     -0.001060      0.003995
      3.80645      0.88769      5.31620         0.001720      0.000659     -0.001000
     -2.17016      4.85801      4.83631        -0.002115      0.001060     -0.003995
      0.67653      4.79547      5.21639        -0.001720     -0.000659      0.001000
     -0.70577      7.45000      4.97977        -0.001056     -0.001157     -0.000581
      5.18875     -1.76683      5.55282         0.001056      0.001157      0.000581
      3.42663      2.53030      0.42738        -0.000829     -0.000608     -0.001554
      0.57621      2.62987      0.38036        -0.000422      0.000689     -0.000359
     -1.37231     -2.27172      8.06237        -0.000753      0.001110      0.000468
      5.85530      7.95489      2.47022         0.000753     -0.001110     -0.000468
      3.41818      4.92419      2.63442         0.002195     -0.003562     -0.000572
      1.06480      0.75898      7.89817        -0.002195      0.003562      0.000572
     -1.43627      3.49330      7.72556        -0.001610     -0.001433      0.000110
      5.91926      2.18987      2.80703         0.001610      0.001433     -0.000110
      1.05759      1.58473      4.08562         0.001900      0.000967     -0.001101
      0.39242      5.86581      0.22825        -0.001935      0.000739     -0.000022
      4.09057     -0.18265     10.30434         0.001935     -0.000739      0.000022
      3.42540      4.09843      6.44698        -0.001900     -0.000967      0.001101
      3.89678     -0.88258      2.54371        -0.000905     -0.001526     -0.000496
      0.58620      6.56574      7.98888         0.000905      0.001526      0.000496
 -----------------------------------------------------------------------------------
    total drift:                                0.000000      0.000000      0.000000
```

The levels, in eV, are:

```
on the mesh  k = 0.5000 0.5000 0.0000  highest filled 2.8554  lowest empty 6.7728
on the mesh  k = 0.0000 0.5000 0.0000  highest filled 2.8488  lowest empty 6.6251
```

The gap is 6.6251 − 2.8554 = 3.7697 eV.

The table follows the longest of each kind of bond that the unstrained crystal has, which are the contacts within 1.2 times an atom's nearest distance and under 1 Å longer than the sum of the covalent radii, or else under 1.1 times that sum, counting only a cation's distances to anions. Together, the steps are:

| strain (%) | stress (GPa) | energy (meV/atom) | volume (Å³/atom) | space group | gap on the mesh (eV) | longest Cd–O (Å) | longest Pb–O (Å) | longest Si–O (Å) | longest Sr–O (Å) |
| --- | --- | --- | --- | --- | --- | --- | --- | --- | --- |
| 0.00 | -0.006 | 0.00 | 13.835 | P-1 | 4.107 | 2.552 | 2.875 | 1.682 | 2.862 |
| 5.33 | 1.947 | 4.55 | 13.867 | P-1 | 4.106 | 2.566 | 2.953 | 1.682 | 2.857 |
| 10.66 | 3.558 | 17.45 | 13.913 | P-1 | 4.065 | 2.566 | 3.030 | 1.682 | 3.038 |
| 15.99 | 4.647 | 36.65 | 14.000 | P-1 | 4.001 | 2.530 | 3.115 | 1.683 | 3.324 |
| 21.61 | 3.307 | 57.10 | 14.227 | P-1 | 3.770 | 2.550 | 3.211 | 1.683 | 4.049 |

In the relaxed steps the other five stresses stay within 0.012 GPa of the unstrained cell's. The first step's rise in stress over its strain is 36.6 GPa, where the elastic tensor, calculated separately, gives 37.4 for a very small one. The work of a step is the mean of stress times volume at its two ends, times its logarithmic strain, summed over the components. Up to step 3 that comes to 36.3 meV per atom, against a rise in energy of 36.7.

The highest stress is 4.65 GPa, at step 3, so the peak lies at a strain between 10.7 and 21.6%. If the curve bends downwards, no step rises by more than the one before it, so the peak is at most 2 × 4.647 − 3.558 = 5.74 GPa. The strength is then 4.65 to 5.74 GPa. At step 4 the bond that has stretched most in proportion, which need not be the longest, is Sr–O, from 2.47 Å at rest to 3.68. By the last relaxed step a new bond has formed, Sr–O, from 3.36 Å at rest to 2.82, so the structure is rearranging and not only stretching. A contact that was no bond at rest counts as a new one once it comes from beyond 1.25 to within 1.15 times its atom's nearest distance at rest, or from beyond 1.5 to within 1.2, if it is then under 1 Å longer than the sum of the covalent radii.

### All the loads

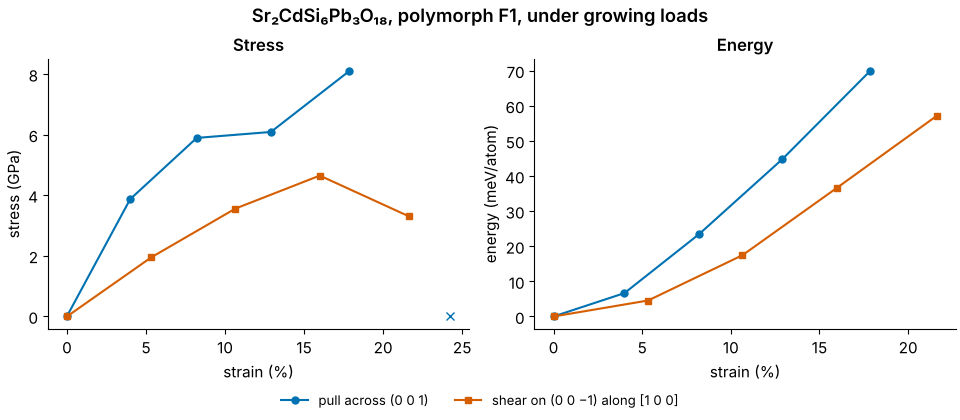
The stress (left) and the energy (right) of polymorph F1 along each load, with the other strains and the atoms relaxed at every step. A curve's peak, which lies near its highest point, is its ideal strength. A curve that ends without a peak gives only a lower bound on its strength. A cross at zero stress marks the strain of a further step, which isn't drawn since its atoms didn't settle.

In the pull across (0 0 1), the atoms were still moving when the last step stopped, with a force of 353 meV/Å. By then one Sr–O contact had come from 5.33 Å at rest to a bond's 2.48, so the structure may have been changing into another. These strengths are for a perfect crystal at 0 K, with its symmetry kept, and along these loads alone. The weakest direction may be another, and vibrations and flaws would lower them all. Their ranges come from the steps' size alone, and leave out the k-mesh and the functional's error.
